# Simulated properties of Au5I4Cl, polymorph S480

The nominal charges in Au5I4Cl are Au +1, I -1 and Cl -1. A structure search gave the polymorphs and their orderings their names. “The learned potential” is the interatomic potential of that search. Our DFT code, like VASP, is a plane-wave DFT code. These logs supplement a report on the compound, whose other calculations supply the inputs that aren't derived here.

S480, an ordered state, as relaxed in r²SCAN+rVV10 with no U, in fractional coordinates:
Cmm2; a 5.986, b 6.072, c 33.962, α 90.0, β 90.0, γ 90.0
Au 4e 0.500 0.253 0.991
Au 4d 0.250 0.000 0.198
Au 4d 0.752 0.000 0.408
Au 4d 0.248 0.000 0.597
Au 4e 0.500 0.251 0.803
I 2b 0.500 0.000 0.053
I 2b 0.500 0.000 0.261
I 2b 0.500 0.000 0.472
I 2b 0.500 0.000 0.659
I 2b 0.500 0.000 0.866
I 2a 0.000 0.000 0.134
I 2a 0.000 0.000 0.344
I 2a 0.000 0.000 0.740
Cl 2a 0.000 0.000 0.542
Cl 2a 0.000 0.000 0.937
Au has 2 I/Cl at 2.37–2.63 Å.
By those neighbours, the Au polyhedra share corners with one another and form chains. All the bonds between cations and anions together form chains.

A calculation below may use another cell or other axes, or relax the structure again.

## Charges and bonding of Au5I4Cl in polymorph S480

It is one ordered structure, in space group Cmm2.

Bader's analysis divides space at the surfaces across which the electron density has no gradient, so that each nucleus has a basin. The basins were found in the density of all electrons, rebuilt from the projector-augmented waves, with the weights of Yu and Trinkle in critic2. The smooth valence density was then added up in them, since a grid can't resolve the cusps at the nuclei.

The cell has 20 atoms, and these vectors in Å, which fix the axes x, y and z and all fractional coordinates: a₁ = (2.9930, -3.0358, 0.0000); a₂ = (2.9930, 3.0358, 0.0000); a₃ = (0.0000, 0.0000, 33.9620). The density is that of r²SCAN+rVV10 in VASP at 600 eV, on a 6×6×1 mesh of k-points, and is tabulated on a grid of 64×64×486 points.

```
       N       E                     dE             d eps       ncg     rms          rms(c)
DAV:   1    -0.702330000450E+03   -0.70233E+03   -0.59471E+00  5744   0.284E+01    0.145E+01
DAV:   2    -0.702220666843E+03    0.10933E+00   -0.72469E-01  6216   0.890E+00    0.841E+00
DAV:   3    -0.702204111949E+03    0.16555E-01   -0.27915E-01  7136   0.419E+00    0.159E+00
DAV:   4    -0.702204514517E+03   -0.40257E-03   -0.77266E-02  6672   0.237E+00    0.963E-01
DAV:   5    -0.702204819182E+03   -0.30467E-03   -0.90972E-03  7200   0.601E-01    0.366E-01
DAV:   6    -0.702204623003E+03    0.19618E-03   -0.12433E-03  5904   0.217E-01    0.248E-01
DAV:   7    -0.702204600861E+03    0.22142E-04   -0.58387E-04  6016   0.117E-01    0.105E-01
DAV:   8    -0.702204597485E+03    0.33757E-05   -0.15069E-04  5552   0.697E-02    0.610E-02
DAV:   9    -0.702204597999E+03   -0.51410E-06   -0.12102E-05  3104   0.317E-02
   1 F= -.70220460E+03 E0= -.70220460E+03  d E =-.887231E-16
```

This is critic2's table, with the atoms in order of atomic number. Volumes are in bohr³, each of 0.14818 Å³. The last column has the valence electrons in each basin, and the columns cp, ncp and mult, which label the sites, aren't used. Nor are Pop and Lap, the sums of the whole density and its Laplacian, which the cusps spoil.

```
* Integrated atomic properties
# Integrable properties 1 to 4
# Id   cp   ncp   Name  Z   mult     Volume            Pop             Lap          electrons
  1    1    1      Cl   17  --   1.87477720E+02  1.73118103E+01  4.26303802E+00  7.37180388E+00
  2    2    2      Cl   17  --   1.87159663E+02  1.73935722E+01  3.53297999E+00  7.37196153E+00
  3    3    3      I    53  --   2.61585049E+02  5.25488131E+01  3.32078686E+01  6.98153136E+00
  4    4    4      I    53  --   2.72599794E+02  9.39049334E+01  5.48647792E+00  7.01938361E+00
  5    5    5      I    53  --   2.67838576E+02  5.91040011E+01 -4.40683132E+00  7.00084324E+00
  6    6    6      I    53  --   2.63058218E+02  6.20921569E+01  2.11784681E+00  6.98220901E+00
  7    7    7      I    53  --   2.67689626E+02  2.51625746E+02  4.14351096E-01  7.00301492E+00
  8    8    8      I    53  --   2.70221319E+02  4.50022053E+02 -3.77529045E+01  7.05552638E+00
  9    9    9      I    53  --   2.75934615E+02  5.21052036E+01  5.37859754E-01  7.05952248E+00
  10   10   10     I    53  --   2.69568569E+02  5.17004732E+01 -4.50923254E+00  7.05519310E+00
  11   11   11     Au   79  --   1.63542966E+02  7.98749971E+01 -2.75764077E-01  1.88333808E+01
  12   12   12     Au   79  --   1.64733025E+02  1.59965685E+03 -2.25519252E+00  1.89628134E+01
  13   13   13     Au   79  --   1.64529462E+02  7.61428621E+01 -7.00748471E-01  1.89589371E+01
  14   14   14     Au   79  --   1.64181049E+02  1.01519588E+02  6.15724238E-02  1.88337296E+01
  15   15   15     Au   79  --   1.63856100E+02  7.83956720E+01  1.72440570E+00  1.89606457E+01
  16   16   11     Au   79  --   1.63542966E+02  7.98749971E+01 -2.75764053E-01  1.88333808E+01
  17   17   12     Au   79  --   1.64733025E+02  1.59965685E+03 -2.25519257E+00  1.89628134E+01
  18   18   13     Au   79  --   1.64529462E+02  7.61428621E+01 -7.00748470E-01  1.89589371E+01
  19   19   14     Au   79  --   1.64181049E+02  1.01519588E+02  6.15724265E-02  1.88337296E+01
  20   20   15     Au   79  --   1.63856100E+02  7.83956720E+01  1.72440570E+00  1.89606457E+01
------------------------------------------------------------------------------------------------
  Sum                            4.16481835E+03  4.97898871E+03 -9.07073305E-10  2.60000003E+02
```

critic2 took 6.4 s, reading the grids included, with 16 threads (AMD EPYC).

The basins hold 260.000 of the cell's 260 valence electrons, and fill 617.16 of its 617.16 Å³. An atom's charge is the valence count that the calculation gives it, less the electrons N in its basin. Its radius is that of a sphere of the basin's volume.

| Site | Atoms | Fractional position | Valence | N | Charge (e) | Volume (Å³) | Radius (Å) |
| --- | --- | --- | --- | --- | --- | --- | --- |
| Au1 | 2 | 0.753 0.247 0.009 | 19 | 18.833 | +0.167 | 24.23 | 1.80 |
| Au2 | 2 | 0.250 0.250 0.802 | 19 | 18.963 | +0.037 | 24.41 | 1.80 |
| Au3 | 2 | 0.752 0.752 0.592 | 19 | 18.959 | +0.041 | 24.38 | 1.80 |
| Au4 | 2 | 0.248 0.248 0.403 | 19 | 18.834 | +0.166 | 24.33 | 1.80 |
| Au5 | 2 | 0.751 0.249 0.197 | 19 | 18.961 | +0.039 | 24.28 | 1.80 |
| I1 | 1 | 0.500 0.500 0.947 | 7 | 6.981 | +0.019 | 38.76 | 2.10 |
| I2 | 1 | 0.500 0.500 0.739 | 7 | 7.019 | -0.019 | 40.40 | 2.13 |
| I3 | 1 | 0.500 0.500 0.528 | 7 | 7.001 | -0.001 | 39.69 | 2.12 |
| I4 | 1 | 0.500 0.500 0.341 | 7 | 6.982 | +0.018 | 38.98 | 2.10 |
| I5 | 1 | 0.500 0.500 0.134 | 7 | 7.003 | -0.003 | 39.67 | 2.12 |
| I6 | 1 | 0.000 0.000 0.866 | 7 | 7.056 | -0.056 | 40.04 | 2.12 |
| I7 | 1 | 0.000 0.000 0.656 | 7 | 7.059 | -0.059 | 40.89 | 2.14 |
| I8 | 1 | 0.000 0.000 0.260 | 7 | 7.055 | -0.055 | 39.95 | 2.12 |
| Cl1 | 1 | 0.000 0.000 0.458 | 7 | 7.372 | -0.372 | 27.78 | 1.88 |
| Cl2 | 1 | 0.000 0.000 0.063 | 7 | 7.372 | -0.372 | 27.73 | 1.88 |

For an error bar the charges were found again in r²SCAN with lighter settings: 500 eV, a 3×3×1 mesh, a grid of 54×54×400 points and no rVV10.

```
* Integrated atomic properties
# Integrable properties 1 to 4
# Id   cp   ncp   Name  Z   mult     Volume            Pop             Lap          electrons
  1    1    1      Cl   17  --   1.87194863E+02  2.21504984E+01 -6.57958669E-01  7.37237591E+00
  2    2    2      Cl   17  --   1.86870053E+02  2.05616209E+01 -9.73719978E-01  7.37297489E+00
  3    3    3      I    53  --   2.61392715E+02  9.82950742E+01 -1.60007448E+00  6.98466097E+00
  4    4    4      I    53  --   2.72411003E+02  5.18775895E+01 -1.39326264E-01  7.02273117E+00
  5    5    5      I    53  --   2.67803339E+02  5.27971281E+01  2.61710063E-01  7.00731959E+00
  6    6    6      I    53  --   2.62882774E+02  5.17203754E+01 -3.01652905E-02  6.98609707E+00
  7    7    7      I    53  --   2.67658545E+02  5.16945734E+01  6.05734597E-01  7.00908941E+00
  8    8    8      I    53  --   2.70174163E+02  5.17327419E+01  6.98678834E-02  7.06182799E+00
  9    9    9      I    53  --   2.75845237E+02  5.69973468E+01  4.00294567E-01  7.06467697E+00
  10   10   10     I    53  --   2.69498748E+02  1.57819217E+02 -4.01660393E+00  7.06086221E+00
  11   11   11     Au   79  --   1.63697147E+02  7.16625426E+01 -4.83683696E-02  1.88295739E+01
  12   12   12     Au   79  --   1.64859486E+02  7.17420434E+01  5.01472695E-01  1.89582900E+01
  13   13   13     Au   79  --   1.64667398E+02  7.18013417E+01  1.10967859E-01  1.89548138E+01
  14   14   14     Au   79  --   1.64335951E+02  7.18200730E+01  2.20471860E+00  1.88299494E+01
  15   15   15     Au   79  --   1.63983475E+02  7.17336813E+01  2.71329965E-01  1.89560746E+01
  16   16   11     Au   79  --   1.63697147E+02  7.16625426E+01 -4.83683702E-02  1.88295739E+01
  17   17   12     Au   79  --   1.64859486E+02  7.17420434E+01  5.01472697E-01  1.89582900E+01
  18   18   13     Au   79  --   1.64667398E+02  7.18013417E+01  1.10967859E-01  1.89548138E+01
  19   19   14     Au   79  --   1.64335951E+02  7.18200730E+01  2.20471860E+00  1.88299494E+01
  20   20   15     Au   79  --   1.63983475E+02  7.17336813E+01  2.71329964E-01  1.89560746E+01
------------------------------------------------------------------------------------------------
  Sum                            4.16481835E+03  1.33316553E+03  2.16859308E-11  2.60000020E+02
```

critic2 took 3.4 s, reading the grids included, with 16 threads (AMD EPYC).

Then they were found with those settings in the hybrid HSE06.

```
       N       E                     dE             d eps       ncg     rms          rms(c)
DAV:   1    -0.344781958180E+02   -0.34478E+02   -0.42456E+00  1848   0.232E+01    0.131E+01
DAV:   2    -0.345510115951E+02   -0.72816E-01   -0.41844E-01  1996   0.285E+00    0.108E+01
DAV:   3    -0.345514570815E+02   -0.44549E-03   -0.28402E-02  2076   0.104E+00    0.795E+00
DAV:   4    -0.345500970349E+02    0.13600E-02   -0.34741E-03  1152   0.496E-01    0.569E+00
DAV:   5    -0.345504151343E+02   -0.31810E-03   -0.75356E-03  1244   0.371E-01    0.434E+00
DAV:   6    -0.345509871667E+02   -0.57203E-03   -0.12643E-03   768   0.281E-01    0.334E+00
DAV:   7    -0.345513404799E+02   -0.35331E-03   -0.77744E-04   664   0.260E-01    0.252E+00
DAV:   8    -0.345515809204E+02   -0.24044E-03   -0.62833E-04   640   0.276E-01    0.193E+00
DAV:   9    -0.345517512877E+02   -0.17037E-03   -0.58363E-04   648   0.233E-01    0.150E+00
DAV:  10    -0.345518689648E+02   -0.11768E-03   -0.44202E-04   640   0.232E-01    0.112E+00
DAV:  11    -0.345519490189E+02   -0.80054E-04   -0.35765E-04   640   0.192E-01    0.904E-01
DAV:  12    -0.345520040500E+02   -0.55031E-04   -0.26237E-04   640   0.175E-01    0.667E-01
DAV:  13    -0.345520401251E+02   -0.36075E-04   -0.19556E-04   640   0.147E-01    0.548E-01
DAV:  14    -0.345520646369E+02   -0.24512E-04   -0.14043E-04   640   0.125E-01
   1 F= -.34552065E+02 E0= -.34552065E+02  d E =-.161018E-13
```

```
* Integrated atomic properties
# Integrable properties 1 to 4
# Id   cp   ncp   Name  Z   mult     Volume            Pop             Lap          electrons
  1    1    1      Cl   17  --   1.87833864E+02  2.21585905E+01 -7.06352772E-01  7.38079112E+00
  2    2    2      Cl   17  --   1.87551017E+02  2.05698546E+01 -1.23869599E+00  7.38210180E+00
  3    3    3      I    53  --   2.61971727E+02  9.83080555E+01 -1.26830342E+00  6.99862943E+00
  4    4    4      I    53  --   2.72917084E+02  5.18886709E+01 -1.46368036E-01  7.03421056E+00
  5    5    5      I    53  --   2.68222042E+02  5.28091244E+01  3.28409340E-01  7.01853625E+00
  6    6    6      I    53  --   2.63439131E+02  5.17329728E+01  5.89583848E-02  6.99945414E+00
  7    7    7      I    53  --   2.68034932E+02  5.17062370E+01  8.00739097E-01  7.01948643E+00
  8    8    8      I    53  --   2.70602024E+02  5.17433640E+01  1.77256331E-01  7.07177844E+00
  9    9    9      I    53  --   2.76296084E+02  5.70078030E+01  5.14756957E-01  7.07474815E+00
  10   10   10     I    53  --   2.69947953E+02  1.57830370E+02 -3.34318482E+00  7.07120751E+00
  11   11   11     Au   79  --   1.63144623E+02  7.16512182E+01 -1.55131863E-01  1.88190056E+01
  12   12   12     Au   79  --   1.64376384E+02  7.17314278E+01  2.54100463E-01  1.89471747E+01
  13   13   13     Au   79  --   1.64193051E+02  7.17908635E+01  1.25716251E-01  1.89440214E+01
  14   14   14     Au   79  --   1.63783890E+02  7.18091312E+01  1.79350161E+00  1.88193669E+01
  15   15   15     Au   79  --   1.63503301E+02  7.17231861E+01  3.93199082E-01  1.89449689E+01
  16   16   11     Au   79  --   1.63144615E+02  7.16512184E+01 -1.55126407E-01  1.88190061E+01
  17   17   12     Au   79  --   1.64376387E+02  7.17314277E+01  2.54110554E-01  1.89471743E+01
  18   18   13     Au   79  --   1.64193054E+02  7.17908638E+01  1.25715551E-01  1.89440217E+01
  19   19   14     Au   79  --   1.63783891E+02  7.18091312E+01  1.79349971E+00  1.88193669E+01
  20   20   15     Au   79  --   1.63503298E+02  7.17231864E+01  3.93199978E-01  1.89449691E+01
------------------------------------------------------------------------------------------------
  Sum                            4.16481835E+03  1.33316670E+03 -8.98073838E-11  2.60000020E+02
```

The error bar is the root of the sum of the squares of the two changes in each element's mean. It covers the settings and the choice between these two functionals, and not the choice of how to divide space.

| Element | First run (e) | Lighter settings (e) | HSE06 (e) | ± |
| --- | --- | --- | --- | --- |
| Au | +0.090 | +0.094 | +0.105 | 0.012 |
| I | -0.020 | -0.025 | -0.036 | 0.012 |
| Cl | -0.372 | -0.373 | -0.381 | 0.009 |

Hirshfeld's rule divides space otherwise. It shares the density at each point among the atoms in proportion to their free, neutral densities, and usually gives smaller charges. Here it was applied to the smooth valence density of the first run.

```
* Integrated atomic properties
# Integrable properties 1 to 4
# Id   cp   ncp   Name  Z   mult     Volume            Pop             Lap          electrons
  1    1    1      Cl   17  --   1.69575272E+02  1.70643581E+01 -1.92645899E-01  7.12461677E+00
  2    2    2      Cl   17  --   1.69318798E+02  1.71457953E+01 -1.92089201E-01  7.12458453E+00
  3    3    3      I    53  --   2.62269089E+02  5.25822545E+01  6.16368558E-01  7.03542789E+00
  4    4    4      I    53  --   2.71675139E+02  9.39156715E+01  4.50014577E-01  7.04876648E+00
  5    5    5      I    53  --   2.71100819E+02  5.91359670E+01  6.39282333E-01  7.05194755E+00
  6    6    6      I    53  --   2.63647113E+02  6.21261489E+01  5.98528205E-01  7.03668781E+00
  7    7    7      I    53  --   2.70848364E+02  2.51656258E+02  5.64323699E-01  7.05254296E+00
  8    8    8      I    53  --   2.67206948E+02  4.50020610E+02  2.85613675E-01  7.07242573E+00
  9    9    9      I    53  --   2.72721190E+02  5.21024761E+01  5.09152061E-01  7.07505591E+00
  10   10   10     I    53  --   2.66589806E+02  5.16983358E+01  5.14410484E-01  7.07135045E+00
  11   11   11     Au   79  --   1.70121723E+02  7.99715745E+01 -2.59307194E-01  1.89193915E+01
  12   12   12     Au   79  --   1.66624709E+02  1.59965190E+03 -3.70347468E-01  1.89393789E+01
  13   13   13     Au   79  --   1.66618037E+02  7.61393879E+01 -5.22953227E-01  1.89369410E+01
  14   14   14     Au   79  --   1.70792580E+02  1.01615709E+02 -2.54360098E-01  1.89193395E+01
  15   15   15     Au   79  --   1.65775858E+02  7.83918502E+01 -4.89512951E-01  1.89382474E+01
  16   16   11     Au   79  --   1.70121723E+02  7.99715745E+01 -2.59307194E-01  1.89193915E+01
  17   17   12     Au   79  --   1.66624709E+02  1.59965190E+03 -3.70347465E-01  1.89393789E+01
  18   18   13     Au   79  --   1.66618037E+02  7.61393879E+01 -5.22953227E-01  1.89369410E+01
  19   19   14     Au   79  --   1.70792580E+02  1.01615709E+02 -2.54360098E-01  1.89193395E+01
  20   20   15     Au   79  --   1.65775858E+02  7.83918502E+01 -4.89512951E-01  1.89382474E+01
------------------------------------------------------------------------------------------------
  Sum                            4.16481835E+03  4.97898871E+03 -3.38087285E-06  2.60000003E+02
```

critic2 took 7.7 s, reading the grids included, with 16 threads (AMD EPYC).

| Element | Valence | Mean N | Hirshfeld charge (e) | Bader charge (e) |
| --- | --- | --- | --- | --- |
| Au | 19 | 18.931 | +0.069 | +0.090 |
| I | 7 | 7.056 | -0.056 | -0.020 |
| Cl | 7 | 7.125 | -0.125 | -0.372 |

The nominal charges are oxidation states that were assumed with the composition, and not calculated, so they need not be this structure's. Against them the mean Bader charges are Au +0.09 for +1 (9%), I -0.02 for -1 (2%) and Cl -0.37 for -1 (37%).

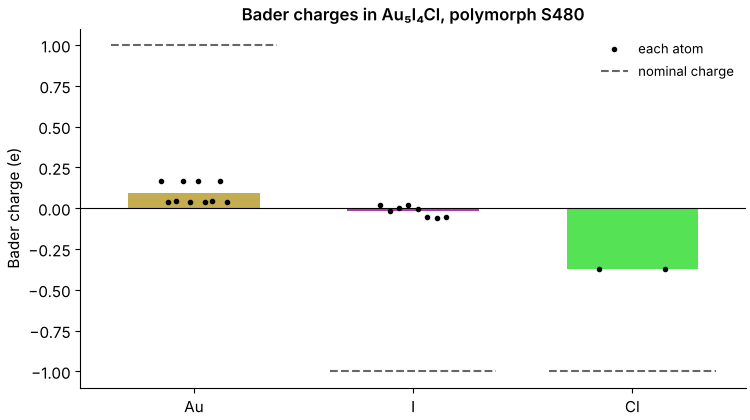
The Bader charge of each atom (dots) and each element's mean (bars), with the assumed nominal charges (dashed).

Neighbours are pairs with no third atom in the sphere that they span, and within 1.2 times either atom's nearest distance, with each distance scaled by the two covalent radii. A contact with under a fifth of the density of the densest one between the same elements is left out, as is one whose line dips twice. Along each pair's straight line the density of all electrons was interpolated, and its least value found. That lies close to the bond critical point of an unbent bond. It is low where closed shells touch, and higher where electrons are shared. Its place divides the distance into two radii.

| Pair | Distance (Å) | In the cell | Least density (e/Å³) | First radius (Å) | Second radius (Å) |
| --- | --- | --- | --- | --- | --- |
| Au4–Cl1 | 2.373 | 2 | 0.599 | 1.19 | 1.19 |
| Au1–Cl2 | 2.374 | 2 | 0.597 | 1.19 | 1.19 |
| Au1–I1 | 2.594 | 2 | 0.553 | 1.27 | 1.32 |
| Au4–I4 | 2.594 | 2 | 0.552 | 1.27 | 1.32 |
| Au3–I3 | 2.623 | 2 | 0.520 | 1.29 | 1.34 |
| Au5–I5 | 2.625 | 2 | 0.519 | 1.29 | 1.34 |
| Au2–I2 | 2.626 | 2 | 0.517 | 1.29 | 1.34 |
| Au2–I6 | 2.633 | 2 | 0.510 | 1.29 | 1.34 |
| Au5–I8 | 2.633 | 2 | 0.510 | 1.29 | 1.34 |
| Au3–I7 | 2.634 | 2 | 0.508 | 1.29 | 1.34 |
| Au4–Au4 | 2.970 | 1 | 0.229 | 1.49 | 1.49 |
| Au3–Au3 | 2.971 | 1 | 0.238 | 1.49 | 1.49 |
| Au2–Au2 | 2.992 | 1 | 0.230 | 1.50 | 1.50 |
| Au1–Au1 | 2.993 | 2 | 0.223 | 1.50 | 1.50 |
| Au5–Au5 | 2.993 | 2 | 0.223 | 1.50 | 1.50 |
| Au2–Au2 | 2.994 | 1 | 0.229 | 1.50 | 1.50 |
| Au1–Au1 | 2.999 | 1 | 0.217 | 1.50 | 1.50 |
| Au3–Au3 | 3.015 | 1 | 0.221 | 1.51 | 1.51 |
| Au4–Au4 | 3.017 | 1 | 0.223 | 1.51 | 1.51 |
| Au5–Au5 | 3.022 | 1 | 0.218 | 1.51 | 1.51 |
| Au2–Au2 | 3.036 | 2 | 0.205 | 1.52 | 1.52 |
| Au3–Au3 | 3.036 | 2 | 0.205 | 1.52 | 1.52 |
| Au4–Au4 | 3.036 | 2 | 0.205 | 1.52 | 1.52 |
| Au5–Au5 | 3.049 | 1 | 0.208 | 1.52 | 1.52 |
| Au1–Au1 | 3.072 | 1 | 0.204 | 1.54 | 1.54 |

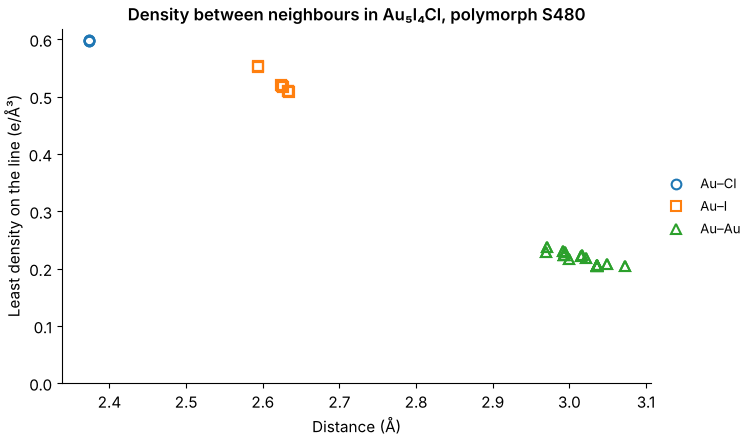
The least electron density on the straight line between each pair of neighbours, against their distance.

This is the density in e/Å³ along the densest contact of each pair of elements, against the share of the way from the first atom to the second.

| Share | Au–Cl, 2.37 Å | Au–I, 2.59 Å | Au–Au, 2.97 Å |
| --- | --- | --- | --- |
| 0.15 | 38.4 | 27.2 | 17.6 |
| 0.20 | 14.7 | 11.2 | 7.36 |
| 0.25 | 7.17 | 5.09 | 3.09 |
| 0.30 | 3.45 | 2.35 | 1.37 |
| 0.35 | 1.72 | 1.21 | 0.675 |
| 0.40 | 0.968 | 0.748 | 0.386 |
| 0.45 | 0.671 | 0.582 | 0.27 |
| 0.50 | 0.599 | 0.555 | 0.238 |
| 0.55 | 0.661 | 0.609 | 0.27 |
| 0.60 | 0.828 | 0.736 | 0.386 |
| 0.65 | 1.1 | 0.976 | 0.675 |
| 0.70 | 1.46 | 1.55 | 1.37 |
| 0.75 | 1.84 | 3.46 | 3.09 |
| 0.80 | 2.42 | 10.2 | 7.36 |
| 0.85 | 6.73 | 27.9 | 17.6 |

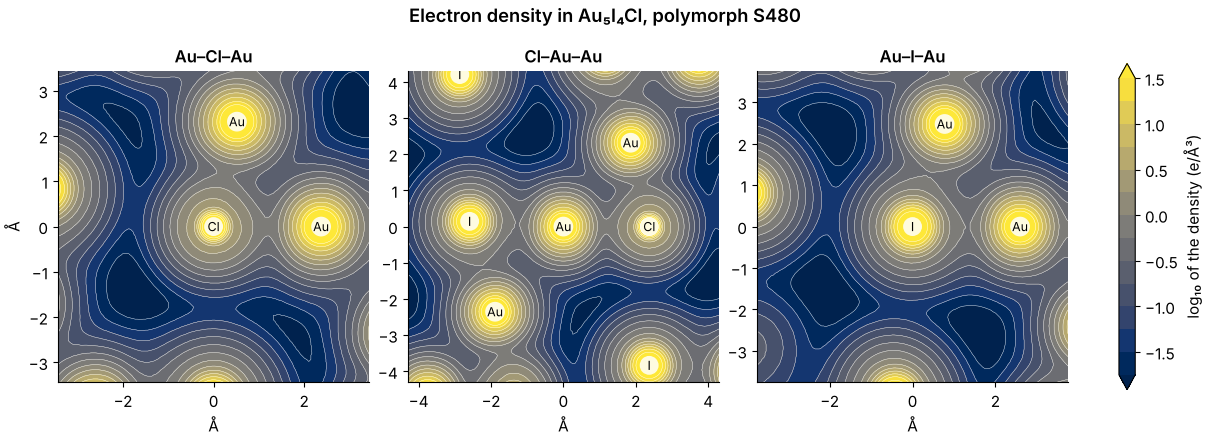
The density of all electrons in planes through Au–Cl–Au, Cl–Au–Au and Au–I–Au, with contours a quarter of a decade apart. Atoms within 0.35 Å of a plane are labelled.

The electron localisation function, ELF, is near 1 where electrons pair, 0.5 in a uniform gas, and near 0 between closed shells. It was found from the smooth valence orbitals on a grid of 28×28×210 points, so it is only qualitative near a nucleus, and means nothing inside the cores. These are its values along the same lines.

| Share | Au–Cl | Au–I | Au–Au |
| --- | --- | --- | --- |
| 0.25 | 0.58 | 0.53 | 0.54 |
| 0.30 | 0.48 | 0.41 | 0.42 |
| 0.35 | 0.34 | 0.29 | 0.32 |
| 0.40 | 0.23 | 0.25 | 0.24 |
| 0.45 | 0.19 | 0.32 | 0.19 |
| 0.50 | 0.30 | 0.51 | 0.17 |
| 0.55 | 0.53 | 0.69 | 0.19 |
| 0.60 | 0.73 | 0.78 | 0.24 |
| 0.65 | 0.82 | 0.81 | 0.32 |
| 0.70 | 0.83 | 0.79 | 0.42 |
| 0.75 | 0.79 | 0.74 | 0.54 |

| Pair | Mean ELF where the density is least |
| --- | --- |
| Au–Cl | 0.30 |
| Au–I | 0.45 |
| Au–Au | 0.15 |

Its maxima above 0.6 that lie over 0.45 Å from every nucleus mark bonding pairs, lone pairs, or the closed outer shell of an anion or a cation. One this close to a heavy atom can lie inside its core. In a void with almost no density the function is unreliable. Those over 0.5 Å beyond the nearest atom's covalent radius aren't listed. This is the highest beside each site.

| Nearest site | ELF | Fractional position | Distance (Å) | Next nearest | Its distance (Å) |
| --- | --- | --- | --- | --- | --- |
| I4 | 0.94 | 0.357 0.679 0.333 | 1.02 | Au4 | 2.93 |
| I1 | 0.94 | 0.643 0.679 0.938 | 1.02 | Au1 | 2.95 |
| I2 | 0.93 | 0.643 0.321 0.733 | 1.00 | Au2 | 2.90 |
| I3 | 0.93 | 0.679 0.357 0.519 | 1.03 | Cl1 | 2.93 |
| I5 | 0.93 | 0.643 0.679 0.129 | 0.98 | Au5 | 2.88 |
| I7 | 0.93 | 0.143 0.821 0.662 | 1.00 | Au3 | 2.93 |
| I8 | 0.93 | 0.821 0.857 0.267 | 0.99 | Au5 | 2.92 |
| I6 | 0.93 | 0.179 0.857 0.876 | 1.04 | Au2 | 3.02 |
| Cl2 | 0.92 | 0.857 0.893 0.071 | 0.81 | Au1 | 2.65 |
| Cl1 | 0.92 | 0.893 0.107 0.467 | 0.72 | Au4 | 2.69 |
| Au4 | 0.64 | 0.750 0.857 0.410 | 0.50 | Cl1 | 2.04 |
| Au1 | 0.64 | 0.250 0.857 0.014 | 0.48 | Cl2 | 2.06 |
| Au3 | 0.64 | 0.357 0.250 0.586 | 0.51 | I3 | 2.30 |
| Au5 | 0.64 | 0.250 0.643 0.190 | 0.51 | I5 | 2.29 |
| Au2 | 0.64 | 0.286 0.357 0.800 | 0.49 | I2 | 2.34 |

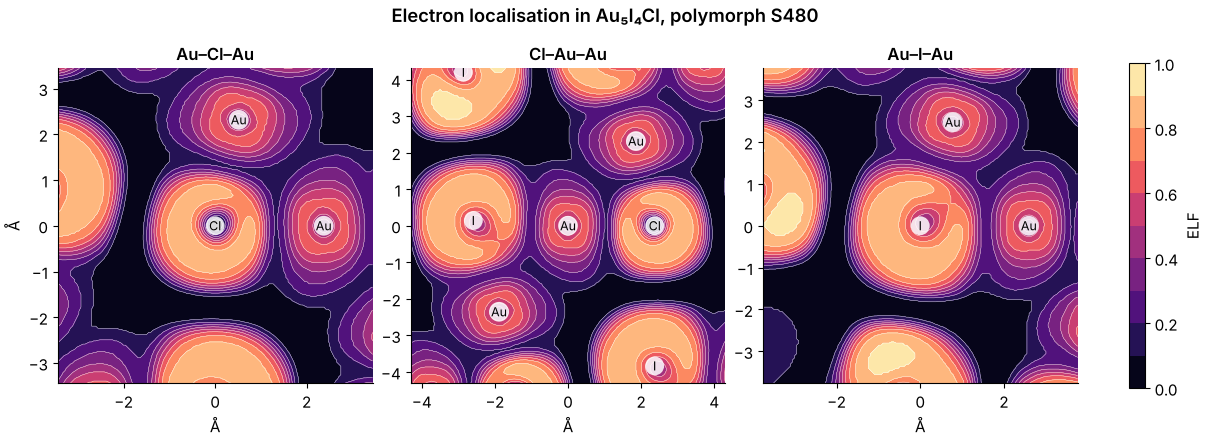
The electron localisation function of the valence electrons in planes through Au–Cl–Au, Cl–Au–Au and Au–I–Au. Atoms within 0.35 Å of a plane are labelled, and values inside their cores mean nothing. Any specks or ragged edges where the density is low are numerical noise.

VASP averages an electron's electrostatic energy in the smooth density over a small sphere round each nucleus. Between atoms of one element, a lower energy tends to bind the core electrons more tightly. It isn't a core level, which also feels exchange and correlation, and the true shape of the atom's own shells inside its sphere. So calculated core levels can split by more or less. These are VASP's values in eV, with the atoms in order of atomic number.

```
 average (electrostatic) potential at core
       1-150.8496       2-151.0202       3 -97.9364       4 -97.5585       5 -97.2029
       6 -97.7536       7 -97.3792       8 -97.6462       9 -97.2744      10 -97.4830
      11 -95.7969      12 -95.6216      13 -95.2757      14 -95.6310      15 -95.4455
      16 -95.7969      17 -95.6216      18 -95.2757      19 -95.6310      20 -95.4455
```

| Site | Energy at the core (eV) | Below the element's mean (eV) | Madelung potential of the Bader charges (V) | Of the nominal charges (V) |
| --- | --- | --- | --- | --- |
| Au1 | -95.797 | +0.24 | -0.13 | -5.65 |
| Au2 | -95.622 | +0.07 | +0.76 | -4.00 |
| Au3 | -95.276 | -0.28 | -1.56 | -2.88 |
| Au4 | -95.631 | +0.08 | -1.24 | -4.97 |
| Au5 | -95.445 | -0.11 | -0.40 | -3.57 |
| I1 | -97.936 | +0.41 | +2.20 | +5.75 |
| I2 | -97.558 | +0.03 | +0.36 | +6.78 |
| I3 | -97.203 | -0.33 | – | +8.14 |
| I4 | -97.754 | +0.22 | +1.09 | +6.29 |
| I5 | -97.379 | -0.15 | -0.95 | +7.52 |
| I6 | -97.646 | +0.12 | +1.94 | +6.15 |
| I7 | -97.274 | -0.25 | -0.35 | +7.17 |
| I8 | -97.483 | -0.05 | +0.81 | +6.65 |
| Cl1 | -150.850 | -0.09 | +1.11 | +8.48 |
| Cl2 | -151.020 | +0.09 | +2.23 | +7.86 |

The Madelung potentials are Ewald sums over point charges at the other nuclei. A higher one binds electrons more tightly, but it leaves out the atom's own charge and the shapes of its neighbours, so it need not follow small shifts. Their energy, E = ½ Σ qV, is -0.05 eV per atom with the Bader charges and -2.82 with the nominal ones.

## Thermal expansion and heat capacity of polymorph S480

The phonons here are calculated in the learned interatomic potential that was used for the structure search.

A harmonic crystal doesn't expand. A real one does because its frequencies change with strain, so that straining it can lower the phonons' free energy at the cost of some elastic energy. Two routes are taken. The first expands to first order about the static structure, which gives every direction. The second finds the least of the free energy over several volumes, which also gives the bulk modulus against temperature, but it keeps the static shape of the cell at each volume. Neither includes the change of frequency that the phonons' own amplitudes bring.

### Polymorph S480

The structure (Cmm2, 20 atoms) was taken from DFT and relaxed again in the learned potential, since phonons need a structure at rest in the forces that are used. Its volume went from 30.858 to 30.107 Å³ per atom, a change of −2.4%, and the furthest that an atom moved within the cell was 0.033 Å. The conventional cell is then a = 6.010, b = 6.068 and c = 33.024 Å, with α = 90.0°, β = 90.0° and γ = 90.0°.

The force constants come from moving each of the 20 atoms of the primitive cell by ±0.02 Å along three axes, in a supercell of 1440 atoms whose shortest repeat is 37.4 Å. On a mesh of 18×18×2 wave vectors, which avoids Γ, the frequencies reach 9.55 THz and average 2.80 THz. The lowest is 0.09 THz, so none is imaginary.

The mesh's modes are spread as follows, per atom of the crystal. Each mode is divided among the elements by their shares of its kinetic energy.

| Frequency (THz) | All | Cl | I | Au |
| --- | --- | --- | --- | --- |
| 0.00 to 0.32 | 0.0130 | 0.0003 | 0.0043 | 0.0083 |
| 0.32 to 0.64 | 0.1242 | 0.0036 | 0.0416 | 0.0790 |
| 0.64 to 0.96 | 0.3819 | 0.0094 | 0.1221 | 0.2504 |
| 0.96 to 1.27 | 0.3549 | 0.0036 | 0.0939 | 0.2574 |
| 1.27 to 1.59 | 0.3954 | 0.0062 | 0.1323 | 0.2568 |
| 1.59 to 1.91 | 0.4306 | 0.0056 | 0.1929 | 0.2321 |
| 1.91 to 2.23 | 0.1799 | 0.0017 | 0.0465 | 0.1318 |
| 2.23 to 2.55 | 0.0201 | 0.0001 | 0.0011 | 0.0189 |
| 2.55 to 2.87 | 0.0583 | 0.0515 | 0.0027 | 0.0041 |
| 2.87 to 3.18 | 0.0432 | 0.0358 | 0.0057 | 0.0018 |
| 3.18 to 3.50 | 0.0546 | 0.0000 | 0.0535 | 0.0011 |
| 3.50 to 3.82 | 0.0849 | 0.0001 | 0.0808 | 0.0040 |
| 3.82 to 4.14 | 0.0531 | 0.0001 | 0.0480 | 0.0050 |
| 4.14 to 4.46 | 0.0639 | 0.0015 | 0.0539 | 0.0085 |
| 4.46 to 4.78 | 0.1417 | 0.0096 | 0.1022 | 0.0298 |
| 4.78 to 5.10 | 0.0111 | 0.0000 | 0.0048 | 0.0063 |
| 5.10 to 5.41 | 0.0636 | 0.0000 | 0.0306 | 0.0329 |
| 5.41 to 5.73 | 0.1512 | 0.0129 | 0.0916 | 0.0467 |
| 5.73 to 6.05 | 0.0802 | 0.0003 | 0.0417 | 0.0382 |
| 6.05 to 6.37 | 0.0941 | 0.0001 | 0.0466 | 0.0475 |
| 7.01 to 7.32 | 0.0071 | 0.0053 | 0.0001 | 0.0016 |
| 7.32 to 7.64 | 0.0929 | 0.0679 | 0.0027 | 0.0223 |
| 9.24 to 9.55 | 0.1000 | 0.0842 | 0.0004 | 0.0154 |

#### Heat capacity and entropy

With x = hν/kT, a mode adds k·x²eˣ/(eˣ − 1)² to the heat capacity, k[x/(eˣ − 1) − ln(1 − e⁻ˣ)] to the entropy, and hν/2 + kT ln(1 − e⁻ˣ) to the free energy. These are averaged over the mesh, and given per atom. The mean square frequency is 12.95 THz², which corresponds to a Debye temperature of (h/k)·√(5⟨ν²⟩/3) = 223 K.

| T (K) | Free energy (meV) | Energy (meV) | Entropy (k) | Cv (k) | Cv (J/(g K)) |
| --- | --- | --- | --- | --- | --- |
| 0 | 17.36 | 17.36 | 0.0000 | 0.0000 | 0.0000 |
| 30 | 16.43 | 18.97 | 0.9834 | 1.3726 | 0.0747 |
| 40 | 15.39 | 20.29 | 1.4211 | 1.6678 | 0.0908 |
| 50 | 13.99 | 21.83 | 1.8179 | 1.8878 | 0.1027 |
| 75 | 9.13 | 26.33 | 2.6609 | 2.2632 | 0.1232 |
| 100 | 2.64 | 31.47 | 3.3458 | 2.4906 | 0.1355 |
| 125 | −5.20 | 37.00 | 3.9181 | 2.6334 | 0.1433 |
| 150 | −14.18 | 42.78 | 4.4070 | 2.7263 | 0.1484 |
| 200 | −34.97 | 54.79 | 5.2077 | 2.8333 | 0.1542 |
| 250 | −58.83 | 67.13 | 5.8465 | 2.8889 | 0.1572 |
| 300 | −85.19 | 79.65 | 6.3763 | 2.9210 | 0.1590 |
| 350 | −113.66 | 92.28 | 6.8282 | 2.9410 | 0.1600 |
| 400 | −143.95 | 104.98 | 7.2219 | 2.9543 | 0.1608 |
| 450 | −175.83 | 117.73 | 7.5704 | 2.9636 | 0.1613 |
| 500 | −209.14 | 130.52 | 7.8830 | 2.9703 | 0.1616 |
| 600 | −279.47 | 156.15 | 8.4254 | 2.9791 | 0.1621 |
| 700 | −354.11 | 181.85 | 8.8851 | 2.9845 | 0.1624 |
| 800 | −432.43 | 207.59 | 9.2838 | 2.9880 | 0.1626 |
| 900 | −513.98 | 233.34 | 9.6359 | 2.9904 | 0.1627 |
| 1000 | −598.40 | 259.12 | 9.9511 | 2.9921 | 0.1628 |

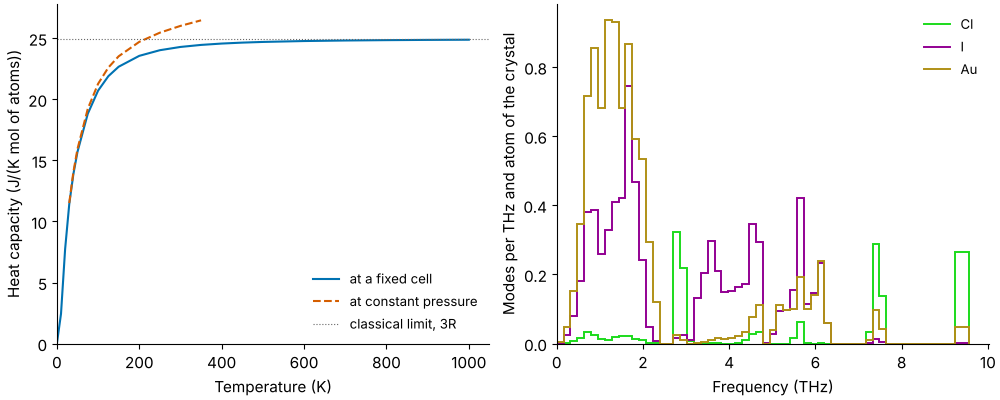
The lattice's heat capacity in S480 (left), and the density of the phonons from which it comes, divided among the elements by their shares of each mode's kinetic energy (right). The curve at constant pressure ends before the strain from warming passes 1.7% in the mean or 3% in one direction.

#### Stiffness

The cell was strained by ±0.6% in each of the six Voigt directions, with shears as engineering strains, and its atoms were relaxed each time. x, y and z are the Cartesian axes in which the conventional cell's unit vectors are a = (1.000, 0.000, 0.000), b = (0.000, −1.000, 0.000), c = (0.000, 0.000, −1.000). Stresses are in GPa, and positive in tension.

| Strain | xx | yy | zz | yz | xz | xy | Energy (meV/atom) | Largest shift (Å) |
| --- | --- | --- | --- | --- | --- | --- | --- | --- |
| +xx | 0.141 | 0.066 | 0.079 | 0.000 | 0.000 | 0.000 | 0.081 | 0.010 |
| −xx | −0.152 | −0.070 | −0.085 | 0.000 | 0.000 | 0.000 | 0.085 | 0.010 |
| +yy | 0.066 | 0.136 | 0.072 | 0.000 | 0.000 | 0.000 | 0.078 | 0.011 |
| −yy | −0.070 | −0.153 | −0.077 | 0.000 | 0.000 | 0.000 | 0.084 | 0.011 |
| +zz | 0.078 | 0.071 | 0.142 | 0.000 | 0.000 | 0.000 | 0.081 | 0.013 |
| −zz | −0.086 | −0.078 | −0.155 | 0.000 | 0.000 | 0.000 | 0.086 | 0.013 |
| +yz | 0.000 | −0.001 | −0.001 | 0.046 | 0.000 | 0.000 | 0.026 | 0.015 |
| −yz | 0.000 | −0.002 | −0.001 | −0.046 | 0.000 | 0.000 | 0.026 | 0.015 |
| +xz | −0.002 | 0.000 | −0.001 | 0.000 | 0.053 | 0.000 | 0.030 | 0.016 |
| −xz | −0.002 | 0.000 | −0.001 | 0.000 | −0.053 | 0.000 | 0.030 | 0.016 |
| +xy | 0.000 | −0.001 | 0.000 | 0.000 | 0.000 | 0.040 | 0.023 | 0.000 |
| −xy | 0.000 | −0.001 | 0.000 | 0.000 | 0.000 | −0.040 | 0.023 | 0.000 |

Each column of the stiffness is the difference between two such stresses over 0.012. So C₁₁ = (0.141 − (−0.152))/0.012 = 24.4 GPa. Making the matrix symmetric and giving it the relaxed structure's symmetry changes no entry by more than 0.1 GPa.

| C (GPa) | xx | yy | zz | yz | xz | xy |
| --- | --- | --- | --- | --- | --- | --- |
| xx | 24.4 | 11.3 | 13.6 | 0.0 | 0.0 | 0.0 |
| yy | 11.3 | 24.1 | 12.4 | 0.0 | 0.0 | 0.0 |
| zz | 13.6 | 12.4 | 24.8 | 0.0 | 0.0 | 0.0 |
| yz | 0.0 | 0.0 | 0.0 | 7.7 | 0.0 | 0.0 |
| xz | 0.0 | 0.0 | 0.0 | 0.0 | 8.9 | 0.0 |
| xy | 0.0 | 0.0 | 0.0 | 0.0 | 0.0 | 6.7 |

Its least eigenvalue is 6.7 GPa, so it resists every strain. Its inverse is the compliance S, and one over the sum of S's upper left nine entries is the static bulk modulus under even pressure, 16.4 GPa.

#### Grüneisen parameters

The force constants were calculated again in each of the twelve strained cells. A mode with eigenvector e and angular frequency ω then has γᵢ = −⟨e|∂D/∂εᵢ|e⟩/(2ω²) = −∂ln ω/∂εᵢ, where D is the dynamical matrix, and its volume parameter is the mean of γ along x, y and z. The optical modes at Γ are these. Each tensor is given the relaxed structure's symmetry, since a supercell can have less. Modes within 0.005 THz share their mean. No separate long-range electric term is added to the phonons, so the splitting of longitudinal from transverse optical modes is missing at Γ and rough near it.

| Mode | THz | Mostly | γ xx | γ yy | γ zz | γ volume |
| --- | --- | --- | --- | --- | --- | --- |
| 4 | 0.27 | Au 61% | −0.25 | 4.18 | 2.22 | 2.05 |
| 5 | 0.29 | Au 64% | 6.34 | −0.52 | 5.44 | 3.76 |
| 6 | 0.30 | Au 67% | −0.32 | 5.38 | 5.91 | 3.66 |
| 7 | 0.32 | Au 66% | 5.09 | −0.12 | 5.54 | 3.50 |
| 8 | 0.47 | Au 65% | 4.03 | 3.79 | 6.76 | 4.86 |
| 9 | 0.49 | Au 69% | 5.16 | 1.92 | 6.92 | 4.67 |
| 10 | 0.49 | Au 68% | 5.16 | 1.92 | 6.92 | 4.67 |
| 11 | 0.50 | Au 64% | −0.28 | 5.06 | 4.93 | 3.24 |
| 12 | 0.58 | Au 77% | 0.85 | 3.31 | 5.81 | 3.32 |
| 13 | 0.61 | Au 80% | 3.39 | 0.56 | 5.63 | 3.20 |
| 14 | 0.76 | Au 72% | 4.79 | 3.73 | 6.66 | 5.06 |
| 15 | 0.77 | Au 75% | 3.96 | 4.33 | 6.18 | 4.82 |
| 16 | 0.82 | I 82% | −0.61 | 2.99 | 1.15 | 1.18 |
| 17 | 0.94 | I 86% | 2.55 | −0.61 | 1.39 | 1.11 |
| 18 | 1.00 | I 90% | 0.14 | 3.12 | 3.21 | 2.16 |
| 19 | 1.21 | I 62% | −0.16 | 1.37 | 1.72 | 0.98 |
| 20 | 1.25 | I 57% | 1.10 | −0.31 | 1.45 | 0.75 |
| 21 | 1.34 | Au 70% | −0.64 | −0.64 | −0.16 | −0.48 |
| 22 | 1.36 | I 52% | −0.42 | −1.02 | 0.04 | −0.47 |
| 23 | 1.39 | Au 50% | −0.47 | −0.28 | 0.53 | −0.07 |
| 24 | 1.41 | I 57% | −0.27 | 0.11 | 1.19 | 0.34 |
| 25 | 1.44 | I 68% | −0.08 | −0.46 | 1.09 | 0.18 |
| 26 | 1.44 | I 64% | −0.08 | −0.46 | 1.09 | 0.18 |
| 27 | 1.62 | Au 84% | 0.54 | 9.96 | 0.26 | 3.59 |
| 28 | 1.63 | Au 67% | −0.46 | −0.11 | 0.71 | 0.05 |
| 29 | 1.63 | Au 66% | −0.15 | −0.29 | 0.79 | 0.11 |
| 30 | 1.74 | Au 86% | 10.16 | 0.46 | −0.16 | 3.48 |
| 31 | 1.78 | Au 83% | 9.85 | 0.59 | 0.30 | 3.58 |
| 32 | 1.92 | Au 83% | 0.48 | 5.41 | 0.61 | 2.17 |
| 33 | 1.95 | Au 100% | 0.22 | 10.23 | −0.19 | 3.42 |
| 34 | 1.95 | Au 100% | 0.23 | 10.18 | −0.15 | 3.42 |
| 35 | 2.02 | Au 84% | 6.55 | 0.20 | 0.42 | 2.39 |
| 36 | 2.07 | Au 100% | 0.13 | 9.29 | −0.04 | 3.13 |
| 37 | 2.15 | Au 100% | 9.76 | 0.25 | −0.11 | 3.30 |
| 38 | 2.25 | Au 100% | 9.04 | 0.21 | −0.12 | 3.05 |
| 39 | 2.73 | Cl 82% | 0.25 | 0.58 | 1.71 | 0.85 |
| 40 | 2.74 | Cl 84% | 0.66 | 0.19 | 1.93 | 0.93 |
| 41 | 3.14 | I 100% | −1.35 | −0.71 | 0.77 | −0.43 |
| 42 | 3.19 | I 100% | −1.07 | −0.70 | 1.03 | −0.25 |
| 43 | 3.21 | I 100% | −0.70 | −1.13 | 0.95 | −0.29 |
| 44 | 4.39 | I 57% | −1.33 | −0.62 | 0.82 | −0.37 |
| 45 | 4.41 | I 57% | −0.68 | −1.32 | 0.79 | −0.40 |
| 46 | 4.71 | I 100% | 0.35 | −0.15 | 0.54 | 0.24 |
| 47 | 4.74 | I 100% | −0.07 | 0.41 | 0.63 | 0.32 |
| 48 | 4.79 | I 100% | 0.53 | −0.03 | 0.74 | 0.41 |
| 49 | 4.96 | Au 63% | −0.61 | −0.44 | 0.62 | −0.14 |
| 50 | 4.98 | Au 63% | −0.59 | −0.43 | 0.64 | −0.13 |
| 51 | 5.00 | Au 63% | −0.43 | −0.60 | 0.67 | −0.12 |
| 52 | 5.71 | I 67% | −0.08 | 0.55 | 0.58 | 0.35 |
| 53 | 5.75 | I 67% | 0.54 | −0.11 | 0.58 | 0.34 |
| 54 | 6.22 | Au 51% | 0.28 | 0.04 | 0.46 | 0.26 |
| 55 | 6.26 | Au 50% | 0.05 | 0.27 | 0.46 | 0.26 |
| 56 | 6.31 | I 50% | 0.53 | −0.10 | 0.50 | 0.31 |
| 57 | 7.26 | Cl 75% | −0.66 | −0.56 | 0.71 | −0.17 |
| 58 | 7.27 | Cl 75% | −0.56 | −0.68 | 0.72 | −0.17 |
| 59 | 9.49 | Cl 84% | 0.01 | 0.20 | 0.49 | 0.23 |
| 60 | 9.56 | Cl 84% | 0.25 | −0.05 | 0.43 | 0.21 |

Over the whole mesh, with the branches numbered by frequency at each wave vector:

| Branch | Range (THz) | Mean γ | Its standard deviation | Heat capacity at 300 K (k) | Mostly |
| --- | --- | --- | --- | --- | --- |
| 1 | 0.09 to 0.82 | 4.63 | 1.58 | 0.990 | Au 60% |
| 2 | 0.11 to 0.86 | 3.39 | 1.05 | 0.999 | Au 60% |
| 3 | 0.20 to 0.90 | 2.80 | 0.72 | 0.999 | Au 61% |
| 4 | 0.23 to 0.91 | 2.52 | 0.91 | 0.999 | Au 63% |
| 5 | 0.23 to 0.92 | 2.31 | 1.16 | 0.999 | Au 66% |
| 6 | 0.35 to 0.95 | 2.35 | 1.02 | 0.999 | Au 66% |
| 7 | 0.36 to 0.97 | 2.53 | 0.99 | 0.999 | Au 67% |
| 8 | 0.41 to 0.98 | 2.59 | 1.02 | 0.999 | Au 67% |
| 9 | 0.47 to 1.00 | 2.56 | 1.17 | 0.998 | Au 69% |
| 10 | 0.48 to 1.04 | 2.76 | 1.18 | 0.998 | Au 68% |
| 11 | 0.59 to 1.14 | 2.34 | 0.83 | 0.998 | Au 75% |
| 12 | 0.60 to 1.16 | 2.48 | 0.86 | 0.998 | Au 76% |
| 13 | 0.62 to 1.20 | 2.30 | 1.07 | 0.998 | Au 82% |
| 14 | 0.72 to 1.23 | 1.83 | 1.22 | 0.997 | Au 84% |
| 15 | 0.75 to 1.26 | 1.63 | 1.26 | 0.997 | Au 83% |
| 16 | 0.83 to 1.35 | 1.47 | 0.87 | 0.997 | Au 59% |
| 17 | 0.96 to 1.38 | 1.56 | 0.93 | 0.997 | Au 62% |
| 18 | 1.01 to 1.41 | 1.64 | 1.03 | 0.997 | Au 60% |
| 19 | 1.22 to 1.42 | 1.30 | 1.10 | 0.996 | Au 70% |
| 20 | 1.26 to 1.53 | 1.14 | 0.96 | 0.996 | Au 69% |
| 21 | 1.26 to 1.54 | 1.40 | 1.11 | 0.996 | Au 70% |
| 22 | 1.28 to 1.56 | 1.89 | 1.00 | 0.996 | Au 67% |
| 23 | 1.32 to 1.57 | 1.43 | 1.01 | 0.995 | Au 64% |
| 24 | 1.42 to 1.66 | 1.58 | 0.87 | 0.995 | Au 55% |
| 25 | 1.44 to 1.71 | 1.66 | 0.88 | 0.995 | Au 56% |
| 26 | 1.45 to 1.74 | 1.63 | 0.77 | 0.995 | Au 51% |
| 27 | 1.54 to 1.75 | 1.88 | 0.65 | 0.994 | Au 51% |
| 28 | 1.57 to 1.84 | 1.75 | 0.77 | 0.994 | Au 55% |
| 29 | 1.60 to 1.90 | 1.97 | 0.73 | 0.994 | Au 54% |
| 30 | 1.62 to 1.93 | 2.29 | 0.80 | 0.994 | Au 57% |
| 31 | 1.65 to 1.94 | 2.07 | 0.84 | 0.993 | Au 52% |
| 32 | 1.66 to 1.98 | 2.05 | 0.65 | 0.993 | Au 56% |
| 33 | 1.70 to 2.05 | 1.96 | 0.78 | 0.993 | Au 50% |
| 34 | 1.72 to 2.16 | 2.10 | 0.76 | 0.992 | Au 55% |
| 35 | 1.73 to 2.20 | 2.24 | 0.70 | 0.992 | Au 65% |
| 36 | 1.75 to 2.22 | 2.50 | 0.57 | 0.992 | Au 70% |
| 37 | 1.87 to 2.31 | 2.83 | 0.63 | 0.991 | Au 83% |
| 38 | 1.89 to 2.37 | 2.84 | 0.48 | 0.990 | Au 93% |
| 39 | 2.73 to 3.01 | 1.18 | 0.16 | 0.983 | Cl 89% |
| 40 | 2.74 to 3.04 | 0.95 | 0.16 | 0.982 | Cl 86% |
| 41 | 3.15 to 3.81 | −0.13 | 0.11 | 0.975 | I 97% |
| 42 | 3.19 to 3.82 | −0.10 | 0.11 | 0.974 | I 96% |
| 43 | 3.22 to 3.89 | −0.06 | 0.09 | 0.972 | I 95% |
| 44 | 3.87 to 4.53 | 0.00 | 0.13 | 0.964 | I 88% |
| 45 | 3.92 to 4.58 | 0.00 | 0.18 | 0.962 | I 84% |
| 46 | 3.99 to 4.70 | 0.08 | 0.18 | 0.959 | I 86% |
| 47 | 4.49 to 4.73 | −0.12 | 0.20 | 0.956 | I 69% |
| 48 | 4.53 to 4.78 | −0.12 | 0.19 | 0.954 | I 66% |
| 49 | 4.96 to 5.56 | 0.05 | 0.08 | 0.943 | Au 49% |
| 50 | 4.98 to 5.61 | 0.10 | 0.08 | 0.940 | I 53% |
| 51 | 5.03 to 5.74 | 0.17 | 0.08 | 0.938 | I 57% |
| 52 | 5.56 to 5.79 | 0.25 | 0.06 | 0.935 | I 61% |
| 53 | 5.60 to 5.82 | 0.27 | 0.05 | 0.933 | I 60% |
| 54 | 5.84 to 6.22 | 0.25 | 0.02 | 0.926 | I 51% |
| 55 | 5.87 to 6.25 | 0.27 | 0.01 | 0.924 | I 50% |
| 56 | 5.90 to 6.31 | 0.28 | 0.02 | 0.923 | Au 50% |
| 57 | 7.27 to 7.58 | −0.10 | 0.03 | 0.890 | Cl 74% |
| 58 | 7.28 to 7.60 | −0.09 | 0.03 | 0.889 | Cl 72% |
| 59 | 9.34 to 9.49 | 0.21 | 0.01 | 0.832 | Cl 84% |
| 60 | 9.38 to 9.55 | 0.23 | 0.00 | 0.830 | Cl 84% |

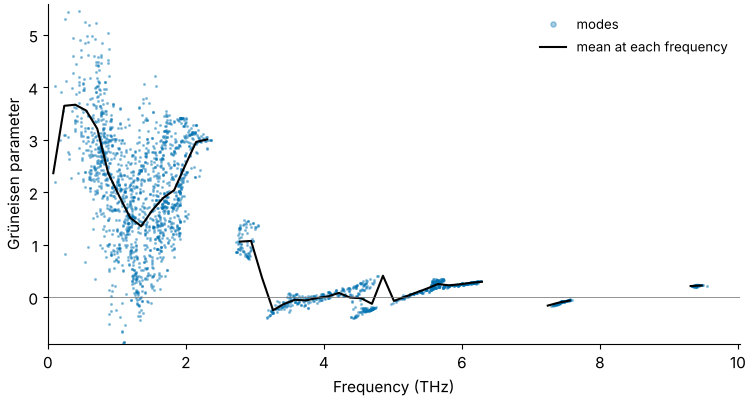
The volume Grüneisen parameters of 2,500 modes of S480 picked at random from the mesh, of which 21 lie outside the plot. A positive one softens as the crystal swells. Modes with a negative one hold 13.6% of the heat capacity at 300 K.

#### Expansion to first order

Warming at a fixed cell builds up a thermal pressure, positive in compression, whose slope with temperature is Σ c·γᵢ/V over the modes, where c is a mode's heat capacity. Letting the cell yield turns that into α = S·Σ c·γ/V. At 300 K, Cv = 2.9210 k per atom and V = 30.107 Å³ per atom, so Cv/V = 1.3395 MPa/K.

| Direction | γ, weighted by heat capacity | Thermal pressure's slope (MPa/K) | α (10⁻⁶/K) |
| --- | --- | --- | --- |
| xx | 1.642 | 2.199 | 67.17 |
| yy | 1.815 | 2.431 | 84.52 |
| zz | 0.922 | 1.235 | −29.31 |
| yz | 0.000 | 0.000 | 0.00 |
| xz | 0.000 | 0.000 | 0.00 |
| xy | 0.000 | 0.000 | 0.00 |

The first three add up to a volume coefficient of 122.4×10⁻⁶/K, and the shears are engineering strains. The tensor's principal values are −29.3, 67.2, 84.5×10⁻⁶/K. Zero-point motion alone swells the static cell by 0.40% in volume. The heat capacity at constant pressure adds T·V·α·C·α, which is 0.2073 k per atom at 300 K.

| T (K) | γ = αBV/Cv | α along a (10⁻⁶/K) | along b | along c | α volume | Volume over the static one (%) | Cp (J/(K mol of atoms)) |
| --- | --- | --- | --- | --- | --- | --- | --- |
| 30 | 2.220 | 50.73 | 64.95 | −30.46 | 85.22 | 0.528 | 11.505 |
| 40 | 2.104 | 59.48 | 74.80 | −36.12 | 98.16 | 0.620 | 14.033 |
| 50 | 1.999 | 63.82 | 79.76 | −38.02 | 105.56 | 0.722 | 15.934 |
| 75 | 1.804 | 67.36 | 84.05 | −37.20 | 114.20 | 0.999 | 19.222 |
| 100 | 1.690 | 67.90 | 84.88 | −35.06 | 117.72 | 1.289 | 21.267 |
| 125 | 1.622 | 67.85 | 84.98 | −33.34 | 119.50 | 1.586 | 22.603 |
| 150 | 1.580 | 67.70 | 84.92 | −32.10 | 120.52 | 1.886 | 23.523 |
| 200 | 1.534 | 67.44 | 84.74 | −30.59 | 121.58 | 2.492 | 24.703 |
| 250 | 1.511 | 67.27 | 84.61 | −29.78 | 122.10 | 3.101 | 25.455 |
| 300 | 1.498 | 67.17 | 84.52 | −29.31 | 122.39 | 3.712 | 26.010 |
| 350 | 1.490 | 67.10 | 84.47 | −29.00 | 122.56 | 4.325 | 26.465 |

Under 30 K the mesh is too coarse for the few modes that count. By 400 K the strain from warming has passed 1.7% in the mean or 3% in one direction, and a theory of first order gives no value.

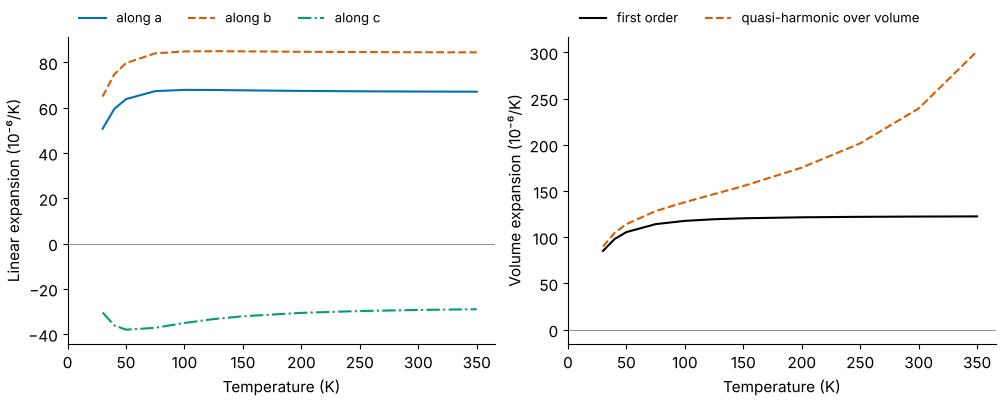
The coefficients of thermal expansion of S480, along the conventional cell's axes to first order (left) and of its volume (right). The first-order curves end before the strain from warming passes 1.7% in the mean or 3% in one direction. The quasi-harmonic curve ends where its least free energy leaves the volumes in the fit, or at 1,000 K.

#### The quasi-harmonic approximation over volume

At each of these volumes the cell's shape and the atoms were relaxed in the static potential, and the phonons were calculated again. Energies are in meV per atom, the static one being measured from the static minimum.

| Change (%) | Volume (Å³/atom) | Static energy | Static pressure (GPa) | Lowest mode (THz) | Mean (THz) | Phonons' free energy at 0 K | 300 K | 600 K | 900 K | In the fit |
| --- | --- | --- | --- | --- | --- | --- | --- | --- | --- | --- |
| −3.5 | 29.053 | 2.14 | 0.691 | 0.11 | 2.874 | 17.83 | −81.33 | −271.80 | −502.49 | yes |
| −2.0 | 29.505 | 0.66 | 0.365 | 0.10 | 2.840 | 17.62 | −82.96 | −275.03 | −507.33 | yes |
| −1.0 | 29.806 | 0.16 | 0.173 | 0.10 | 2.818 | 17.48 | −84.13 | −277.37 | −510.84 | yes |
| 0.0 | 30.107 | 0.00 | 0.000 | 0.09 | 2.798 | 17.36 | −85.18 | −279.43 | −513.92 | yes |
| 1.0 | 30.408 | 0.15 | −0.156 | 0.09 | 2.779 | 17.24 | −86.32 | −281.71 | −517.33 | yes |
| 2.0 | 30.709 | 0.57 | −0.294 | 0.09 | 2.760 | 17.12 | −87.52 | −284.11 | −520.92 | yes |
| 3.5 | 31.161 | 1.66 | −0.474 | 0.08 | 2.734 | 16.96 | −89.22 | −287.49 | −525.98 | yes |
| 5.0 | 31.612 | 3.22 | −0.626 | 0.07 | 2.710 | 16.81 | −91.04 | −291.11 | −531.41 | yes |
| 7.0 | 32.215 | 5.89 | −0.787 | 0.06 | 2.682 | 16.64 | −93.41 | −295.84 | −538.49 | yes |
| 9.5 | 32.967 | 9.95 | −0.936 | 0.07i | 2.654 | 16.46 | −95.60 | −300.03 | −544.62 | no |

Modes that are imaginary or under 0.1 THz are left out of the sums, and take their entropy with them. So the fit uses the longest run of volumes round the static one in which a real lowest mode keeps a third of its frequency, the share that is left out changes by under 0.05%, the cell relaxed, and the results lie on smooth curves.

The static energy is fitted by a third-order Birch–Murnaghan curve, which gives the calculated pressures within 0.01 GPa, and the phonons' free energy by a parabola, which misses it at 300 K by at most 0.048 meV per atom. Their sum F is least at the equilibrium volume. There B = V·∂²F/∂V², α = (∂s/∂V)/B with s the entropy, and Cp = Cv + T·V·B·α².

| T (K) | Volume (Å³/atom) | B (GPa) | α volume (10⁻⁶/K) | The same to first order | Cp (J/(K mol of atoms)) |
| --- | --- | --- | --- | --- | --- |
| 0 | 30.2293 | 16.1 | 0.0 | 0.0 | 0.000 |
| 50 | 30.3321 | 15.3 | 114.2 | 105.6 | 15.939 |
| 75 | 30.4245 | 14.7 | 128.3 | 114.2 | 19.195 |
| 100 | 30.5265 | 14.1 | 138.0 | 117.7 | 21.239 |
| 125 | 30.6356 | 13.5 | 146.6 | 119.5 | 22.596 |
| 150 | 30.7509 | 12.9 | 155.4 | 120.5 | 23.560 |
| 200 | 31.0054 | 11.6 | 175.3 | 121.6 | 24.913 |
| 250 | 31.2986 | 10.3 | 201.6 | 122.1 | 26.001 |
| 300 | 31.6432 | 8.8 | 239.4 | 122.4 | 27.171 |
| 350 | 32.0692 | 7.1 | 301.3 | 122.6 | 28.809 |

By 400 K the least free energy has left the volumes in the fit, and no value is given.

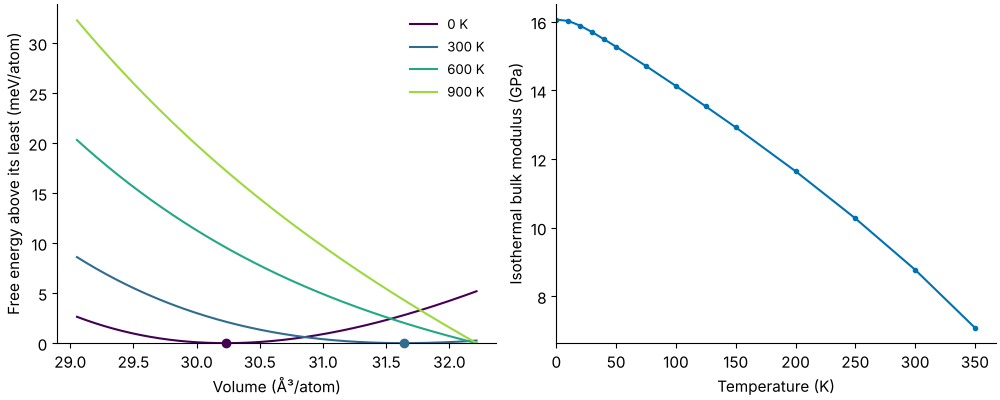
The fitted quasi-harmonic free energy of S480 against volume, each curve measured from its own lowest value, with a dot on each minimum that lies inside the range (left). The bulk modulus is the curvature at the minimum (right).

#### Error bars

The first-order calculation was repeated with a supercell of 780 atoms, a mesh of 14×14×2 and strains of ±1.0%. Its lowest mode is 0.11 THz. At 300 K the two runs give the following.

| Run | α along a (10⁻⁶/K) | along b | along c | α volume | γ = αBV/Cv | Static B (GPa) | Cp (J/(K mol of atoms)) | Entropy (J/(K mol of atoms)) |
| --- | --- | --- | --- | --- | --- | --- | --- | --- |
| Main | 67.17 | 84.52 | −29.31 | 122.39 | 1.50 | 16.39 | 26.01 | 53.02 |
| Repeated | 77.43 | 78.49 | −32.05 | 123.86 | 1.52 | 16.43 | 26.08 | 53.04 |

The fit over volume was repeated without an outer volume.

| Fit | B (GPa) | α volume (10⁻⁶/K) |
| --- | --- | --- |
| All volumes | 8.78 | 239.37 |
| Without the smallest | 8.79 | 238.87 |

| Value | Source | Arithmetic | Change |
| --- | --- | --- | --- |
| Volume expansion, first order (10⁻⁶/K) | supercell, mesh and strain | 123.86 − 122.39 | 1.47 |
| Volume expansion, first order (10⁻⁶/K) | the two theories | 239.37 − 122.39 | 116.98 |
| Volume expansion, quasi-harmonic over volume (10⁻⁶/K) | the two theories | 122.39 − 239.37 | −116.98 |
| Volume expansion, quasi-harmonic over volume (10⁻⁶/K) | the fit's range | 238.87 − 239.37 | −0.50 |
| Grüneisen parameter, αBV/Cv | supercell, mesh and strain | 1.52 − 1.50 | 0.02 |
| Grüneisen parameter, αBV/Cv | the two theories | 116.98 × 0.0122, which is BV/Cv in 10⁶ K | 1.43 |
| Cp (J/(K mol of atoms)) | supercell, mesh and strain | 26.08 − 26.01 | 0.07 |
| Cp (J/(K mol of atoms)) | the expansion's bar | 2 × 116.99/181.00 × 1.72, which is Cp − Cv; 181.00 is the sum of the principal expansions without their signs | 2.22 |
| Vibrational entropy (J/(K mol of atoms)) | supercell, mesh and strain | 53.04 − 53.02 | 0.02 |
| Static bulk modulus (GPa) | supercell, mesh and strain | 16.43 − 16.39 | 0.04 |
| Bulk modulus, quasi-harmonic over volume (GPa) | the fit's range | 8.79 − 8.78 | 0.01 |

A value's bar is the root of the sum of the squares of its changes, and at least one in the last place that is printed.

### The polymorph's values

| At 300 K | Value | Error bar | The bar covers |
| --- | --- | --- | --- |
| Volume expansion, first order (10⁻⁶/K) | 122.4 | ±117.0 | supercell, mesh and strain; the two theories |
| Volume expansion, quasi-harmonic over volume (10⁻⁶/K) | 239.4 | ±117.0 | the two theories; the fit's range |
| Grüneisen parameter, αBV/Cv | 1.50 | ±1.43 | supercell, mesh and strain; the two theories |
| Cp (J/(K mol of atoms)) | 26.01 | ±2.22 | supercell, mesh and strain; the expansion's bar |
| Vibrational entropy (J/(K mol of atoms)) | 53.02 | ±0.02 | supercell, mesh and strain |
| Static bulk modulus (GPa) | 16.4 | ±0.1 | supercell, mesh and strain |
| Bulk modulus, quasi-harmonic over volume (GPa) | 8.8 | ±0.1 | the fit's range |
| Cp (J/(g K)) | 0.170 | ±0.015 | supercell, mesh and strain; the expansion's bar |
| Debye temperature of the hot limit, from the mean square frequency (K) | 223 | not calculated | nothing |

The linear expansion of S480 at 300 K, to first order and in 10⁻⁶/K, is:

| Run | Along a | Along b | Along c | Least principal value | Middle | Greatest |
| --- | --- | --- | --- | --- | --- | --- |
| Main | 67.2 | 84.5 | −29.3 | −29.3 | 67.2 | 84.5 |
| Repeated with other settings | 77.4 | 78.5 | −32.1 | −32.1 | 77.4 | 78.5 |

As a test, six supercells were drawn from the harmonic phonons' own distribution of displacements, with zero-point motion. This is the rms force that the harmonic constants miss in them, as a share of the whole, at the first of 100, 300 and 600 K where it passes 40%. The test's supercell is smaller than the phonons', and has harmonic constants of its own. A large share need not shift an element's mean frequency much.

| T (K) | All atoms of S480 | Cl | I | Au |
| --- | --- | --- | --- | --- |
| 300 | 39% | 32% | 30% | 45% |
| 600 | 57% | 40% | 41% | 65% |

No bar covers anharmonicity beyond the quasi-harmonic level or the functional's error. In S480 57% of the rms force at 600 K isn't harmonic, so its values at that temperature and above are rough. For Au in S480 45% of the rms force isn't harmonic at 300 K, so that element's motion is rough from there. No separate long-range electric term is added to the phonons, so the splitting of longitudinal from transverse optical modes is missing at Γ and rough near it. Values above room temperature assume that the phase survives.

## Thermal conductivity of the lattice of polymorph S480

The phonons here are calculated in the learned interatomic potential that was used for the structure search.

Phonons carry heat in two ways. Each mode travels as a particle until it is scattered, which gives κ = Σ c·v·v·τ/V from its heat capacity c, group velocity v and lifetime τ. Where branches lie closer together than their widths, heat also passes between them like a wave. That second part, the coherence, comes from the terms of the Green–Kubo formula that join two different branches at one wave vector, each weighted by a Lorentzian of their difference in frequency with the sum of their widths. It is negligible in simple crystals, but its share grows with temperature, and it can dominate in large or soft cells. Both need the modes' widths, and so the cubic part of the energy.

### Polymorph S480

The structure (20 atoms in the primitive cell) is at rest in the potential, and its harmonic constants come from a supercell of 1440 atoms.

#### How anharmonic it is

Six supercells were drawn at each temperature from the harmonic phonons' own distribution of displacements, with zero-point motion and without modes under 0.3 THz. The measure is the rms of the force that the harmonic constants miss, over the rms of the whole force. The test's supercell is smaller than the phonons', and has harmonic constants of its own. Perturbation theory is taken here to be rough where that passes 0.4.

| T (K) | All atoms | Cl | I | Au |
| --- | --- | --- | --- | --- |
| 100 | 0.202 | 0.196 | 0.177 | 0.219 |
| 300 | 0.388 | 0.319 | 0.299 | 0.446 |
| 600 | 0.567 | 0.397 | 0.411 | 0.650 |

#### Third-order force constants

Each atom of the primitive cell was moved by ±0.03 Å along each axis, together with each atom within 7.06 Å of it, in a supercell of 240 atoms. That took 34,416 supercells. From the force F on a third atom, Φ = −[F(+,+) − F(+,−) − F(−,+) + F(−,−)]/(4h²), where h is the step. The constants were kept for the 25,508 ordered sets of three atoms, the first in the primitive cell, that all lie within that range of one another. They should not depend on the order of the three, and averaging over the orders changed them by 0.49%. They should also sum to zero over any one atom, since moving the whole crystal costs nothing. The cut-off breaks that rule slightly, and restoring it changed them by 0.32%.

#### Widths

A mode decays into two others, or merges with one, at a rate given by the golden rule, and its width is that rate over 2π. The sum runs over a mesh of 540 wave vectors, of which 110 are distinct, with tetrahedra for the conservation of energy. Natural isotopes add a width that doesn't depend on temperature. Widths here are full widths in THz, and a lifetime is τ = 1/(2π × width). These are the optical modes at Γ. The rule fails for a mode that is wider than its frequency, and overstates the isotopes' width in a flat branch. No separate long-range electric term is added to the phonons, so the splitting of longitudinal from transverse optical modes is missing at Γ and rough near it.

| Mode | THz | Width at 100 K | 300 K | 600 K | From isotopes | Lifetime at 300 K (ps) |
| --- | --- | --- | --- | --- | --- | --- |
| 4 | 0.27 | 0.0015 | 0.0047 | 0.0094 | 0.0000 | 33.9 |
| 5 | 0.29 | 0.0013 | 0.0041 | 0.0082 | 0.0000 | 38.7 |
| 6 | 0.30 | 0.0015 | 0.0046 | 0.0092 | 0.0000 | 34.5 |
| 7 | 0.32 | 0.0018 | 0.0055 | 0.0110 | 0.0000 | 29.0 |
| 8 | 0.47 | 0.0038 | 0.0117 | 0.0234 | 0.0000 | 13.6 |
| 9 | 0.49 | 0.0039 | 0.0119 | 0.0239 | 0.0000 | 13.4 |
| 10 | 0.49 | 0.0023 | 0.0069 | 0.0139 | 0.0000 | 23.0 |
| 11 | 0.50 | 0.0035 | 0.0108 | 0.0217 | 0.0000 | 14.7 |
| 12 | 0.58 | 0.0071 | 0.0218 | 0.0437 | 0.0000 | 7.30 |
| 13 | 0.61 | 0.0050 | 0.0153 | 0.0307 | 0.0000 | 10.4 |
| 14 | 0.76 | 0.0119 | 0.0363 | 0.0728 | 0.0000 | 4.38 |
| 15 | 0.77 | 0.0121 | 0.0369 | 0.0739 | 0.0000 | 4.31 |
| 16 | 0.82 | 0.0086 | 0.0263 | 0.0527 | 0.0000 | 6.05 |
| 17 | 0.94 | 0.0088 | 0.0274 | 0.0549 | 0.0000 | 5.82 |
| 18 | 1.00 | 0.0099 | 0.0300 | 0.0601 | 0.0000 | 5.30 |
| 19 | 1.21 | 0.0095 | 0.0291 | 0.0583 | 0.0000 | 5.46 |
| 20 | 1.25 | 0.0109 | 0.0334 | 0.0670 | 0.0000 | 4.76 |
| 21 | 1.34 | 0.0017 | 0.0054 | 0.0107 | 0.0000 | 29.7 |
| 22 | 1.36 | 0.0032 | 0.0098 | 0.0196 | 0.0000 | 16.3 |
| 23 | 1.39 | 0.0047 | 0.0141 | 0.0283 | 0.0000 | 11.3 |
| 24 | 1.41 | 0.0094 | 0.0283 | 0.0567 | 0.0000 | 5.62 |
| 25 | 1.44 | 0.0061 | 0.0185 | 0.0370 | 0.0000 | 8.62 |
| 26 | 1.44 | 0.0091 | 0.0277 | 0.0554 | 0.0000 | 5.75 |
| 27 | 1.62 | 0.1251 | 0.3735 | 0.7468 | 0.0000 | 0.426 |
| 28 | 1.63 | 0.0044 | 0.0132 | 0.0265 | 0.0000 | 12.0 |
| 29 | 1.63 | 0.0046 | 0.0138 | 0.0275 | 0.0000 | 11.6 |
| 30 | 1.74 | 0.1031 | 0.3127 | 0.6263 | 0.0000 | 0.509 |
| 31 | 1.78 | 0.1246 | 0.3759 | 0.7524 | 0.0000 | 0.423 |
| 32 | 1.92 | 0.0965 | 0.2864 | 0.5723 | 0.0000 | 0.556 |
| 33 | 1.95 | 0.0069 | 0.0216 | 0.0434 | 0.0000 | 7.37 |
| 34 | 1.95 | 0.0069 | 0.0216 | 0.0434 | 0.0000 | 7.37 |
| 35 | 2.02 | 0.1545 | 0.4563 | 0.9113 | 0.0000 | 0.349 |
| 36 | 2.07 | 0.0070 | 0.0209 | 0.0419 | 0.0000 | 7.60 |
| 37 | 2.15 | 0.0067 | 0.0205 | 0.0410 | 0.0000 | 7.78 |
| 38 | 2.25 | 0.0080 | 0.0239 | 0.0477 | 0.0000 | 6.66 |
| 39 | 2.73 | 0.0232 | 0.0689 | 0.1378 | 0.0007 | 2.29 |
| 40 | 2.74 | 0.0241 | 0.0715 | 0.1429 | 0.0017 | 2.17 |
| 41 | 3.14 | 0.0241 | 0.0728 | 0.1458 | 0.0000 | 2.19 |
| 42 | 3.19 | 0.0199 | 0.0607 | 0.1217 | 0.0000 | 2.62 |
| 43 | 3.21 | 0.0330 | 0.1018 | 0.2042 | 0.0000 | 1.56 |
| 44 | 4.39 | 0.0119 | 0.0375 | 0.0755 | 0.0001 | 4.24 |
| 45 | 4.41 | 0.0108 | 0.0343 | 0.0690 | 0.0001 | 4.63 |
| 46 | 4.71 | 0.0234 | 0.0684 | 0.1365 | 0.0000 | 2.33 |
| 47 | 4.74 | 0.0226 | 0.0670 | 0.1339 | 0.0000 | 2.38 |
| 48 | 4.79 | 0.0231 | 0.0675 | 0.1347 | 0.0000 | 2.36 |
| 49 | 4.96 | 0.2083 | 0.5846 | 1.1616 | 0.0000 | 0.272 |
| 50 | 4.98 | 0.2457 | 0.6898 | 1.3705 | 0.0000 | 0.231 |
| 51 | 5.00 | 0.4681 | 1.3135 | 2.6094 | 0.0000 | 0.121 |
| 52 | 5.71 | 0.0210 | 0.0587 | 0.1165 | 0.0001 | 2.71 |
| 53 | 5.75 | 0.0196 | 0.0545 | 0.1083 | 0.0001 | 2.91 |
| 54 | 6.22 | 0.0057 | 0.0159 | 0.0315 | 0.0000 | 10.0 |
| 55 | 6.26 | 0.0089 | 0.0244 | 0.0483 | 0.0000 | 6.53 |
| 56 | 6.31 | 0.0075 | 0.0205 | 0.0407 | 0.0000 | 7.75 |
| 57 | 7.26 | 0.0483 | 0.1269 | 0.2501 | 0.0004 | 1.25 |
| 58 | 7.27 | 0.0110 | 0.0304 | 0.0603 | 0.0028 | 4.79 |
| 59 | 9.49 | 0.0067 | 0.0157 | 0.0304 | 0.0304 | 3.46 |
| 60 | 9.56 | 0.0008 | 0.0018 | 0.0036 | 0.0000 | 87.3 |

Over the whole mesh at 300 K, with the branches numbered by frequency and the means weighted by heat capacity:

| Branch | Mean THz | Heat capacity (kJ/(m³ K)) | Mean speed (km/s) | Mean width (THz) | Particle conductivity (mW/(m K)) |
| --- | --- | --- | --- | --- | --- |
| 1 | 0.58 | 22.8 | 0.432 | 0.0820 | 11.2 |
| 2 | 0.62 | 22.9 | 0.444 | 0.0664 | 25.7 |
| 3 | 0.67 | 22.9 | 0.466 | 0.0638 | 18.5 |
| 4 | 0.70 | 22.9 | 0.482 | 0.0590 | 14.0 |
| 5 | 0.72 | 22.9 | 0.483 | 0.0540 | 11.3 |
| 6 | 0.75 | 22.9 | 0.469 | 0.0534 | 12.4 |
| 7 | 0.77 | 22.9 | 0.483 | 0.0589 | 15.8 |
| 8 | 0.81 | 22.9 | 0.406 | 0.0691 | 7.2 |
| 9 | 0.84 | 22.9 | 0.474 | 0.0546 | 9.2 |
| 10 | 0.87 | 22.9 | 0.432 | 0.0673 | 8.1 |
| 11 | 0.94 | 22.9 | 0.500 | 0.0657 | 8.3 |
| 12 | 0.99 | 22.9 | 0.513 | 0.0750 | 8.4 |
| 13 | 1.04 | 22.9 | 0.541 | 0.0763 | 10.1 |
| 14 | 1.10 | 22.9 | 0.550 | 0.0726 | 12.8 |
| 15 | 1.13 | 22.9 | 0.514 | 0.0605 | 13.8 |
| 16 | 1.19 | 22.9 | 0.396 | 0.0758 | 7.4 |
| 17 | 1.23 | 22.9 | 0.470 | 0.0834 | 6.7 |
| 18 | 1.26 | 22.9 | 0.432 | 0.0953 | 7.0 |
| 19 | 1.31 | 22.8 | 0.341 | 0.0894 | 3.6 |
| 20 | 1.34 | 22.8 | 0.386 | 0.0705 | 3.8 |
| 21 | 1.37 | 22.8 | 0.370 | 0.0894 | 3.4 |
| 22 | 1.42 | 22.8 | 0.439 | 0.1161 | 3.8 |
| 23 | 1.46 | 22.8 | 0.366 | 0.0867 | 3.9 |
| 24 | 1.53 | 22.8 | 0.411 | 0.0927 | 4.5 |
| 25 | 1.57 | 22.8 | 0.448 | 0.1267 | 5.4 |
| 26 | 1.60 | 22.8 | 0.321 | 0.1050 | 2.9 |
| 27 | 1.63 | 22.8 | 0.239 | 0.1649 | 1.0 |
| 28 | 1.66 | 22.8 | 0.242 | 0.1430 | 1.1 |
| 29 | 1.70 | 22.8 | 0.316 | 0.1116 | 2.4 |
| 30 | 1.73 | 22.8 | 0.325 | 0.1416 | 2.4 |
| 31 | 1.76 | 22.8 | 0.387 | 0.1511 | 3.7 |
| 32 | 1.81 | 22.8 | 0.362 | 0.1243 | 2.9 |
| 33 | 1.85 | 22.8 | 0.362 | 0.0873 | 2.6 |
| 34 | 1.88 | 22.8 | 0.469 | 0.0865 | 4.4 |
| 35 | 1.93 | 22.7 | 0.422 | 0.1137 | 4.0 |
| 36 | 1.98 | 22.7 | 0.411 | 0.1308 | 3.6 |
| 37 | 2.06 | 22.7 | 0.465 | 0.0698 | 4.6 |
| 38 | 2.14 | 22.7 | 0.474 | 0.0510 | 6.3 |
| 39 | 2.82 | 22.5 | 0.219 | 0.0838 | 0.9 |
| 40 | 2.89 | 22.5 | 0.242 | 0.0666 | 1.2 |
| 41 | 3.46 | 22.3 | 0.524 | 0.1136 | 3.3 |
| 42 | 3.54 | 22.3 | 0.618 | 0.1263 | 4.2 |
| 43 | 3.65 | 22.3 | 0.746 | 0.1300 | 5.7 |
| 44 | 4.15 | 22.1 | 0.916 | 0.1168 | 9.0 |
| 45 | 4.27 | 22.1 | 0.769 | 0.0968 | 8.4 |
| 46 | 4.42 | 22.0 | 0.725 | 0.0843 | 8.2 |
| 47 | 4.61 | 21.9 | 0.332 | 0.0597 | 2.8 |
| 48 | 4.69 | 21.9 | 0.278 | 0.0655 | 2.0 |
| 49 | 5.28 | 21.6 | 0.689 | 0.2343 | 4.8 |
| 50 | 5.39 | 21.6 | 0.654 | 0.1917 | 5.3 |
| 51 | 5.51 | 21.5 | 0.575 | 0.1122 | 6.3 |
| 52 | 5.65 | 21.4 | 0.356 | 0.0727 | 3.6 |
| 53 | 5.70 | 21.4 | 0.390 | 0.0692 | 5.3 |
| 54 | 6.01 | 21.2 | 0.553 | 0.0377 | 9.9 |
| 55 | 6.09 | 21.2 | 0.407 | 0.0297 | 7.5 |
| 56 | 6.16 | 21.2 | 0.342 | 0.0275 | 5.6 |
| 57 | 7.43 | 20.4 | 0.196 | 0.1499 | 0.4 |
| 58 | 7.46 | 20.4 | 0.190 | 0.1420 | 0.4 |
| 59 | 9.37 | 19.1 | 0.084 | 0.8444 | 0.1 |
| 60 | 9.42 | 19.0 | 0.088 | 0.8544 | 0.1 |

The heat capacity comes to 1.34 MJ/(m³ K), and the last column to 0.373 W/(m K). The mean mode moves at 0.43 km/s and has a width of 0.11 THz, against a mean spacing between branches of 9.55/60 = 0.16 THz. Weighted by the particle conductivity, the median speed is 0.81 km/s, the median lifetime 3.6 ps and the median mean free path 2.5 nm.

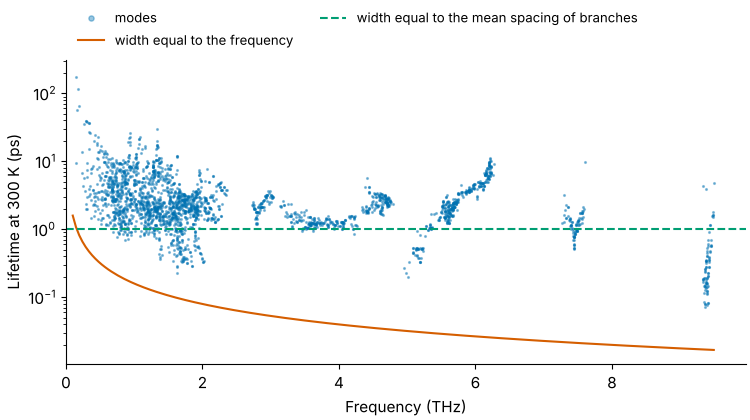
The lifetimes at 300 K of 2,500 modes of S480, picked at random from the mesh's distinct wave vectors. Modes below the dashed line overlap their neighbours, as do some above it where branches crowd. Below the solid line a mode would hardly oscillate, and none of those drawn lies there.

#### The conductivity

Conductivities are in W/(m K). x, y and z are the Cartesian axes in which the conventional cell's unit vectors are a = (1.000, 0.000, 0.000), b = (0.000, −1.000, 0.000), c = (0.000, 0.000, −1.000).

| T (K) | xx | yy | zz | yz | xz | xy | Mean as particles | Mean between branches | Mean in total | Width ÷ frequency, capped at 100%, mean by heat capacity |
| --- | --- | --- | --- | --- | --- | --- | --- | --- | --- | --- |
| 50 | 2.462 | 2.336 | 0.689 | 0.000 | 0.000 | 0.000 | 1.767 | 0.062 | 1.829 | 1.1% |
| 100 | 1.559 | 1.372 | 0.359 | 0.000 | 0.000 | 0.000 | 1.015 | 0.081 | 1.097 | 1.9% |
| 150 | 1.155 | 0.987 | 0.264 | 0.000 | 0.000 | 0.000 | 0.714 | 0.087 | 0.802 | 2.8% |
| 200 | 0.921 | 0.776 | 0.219 | 0.000 | 0.000 | 0.000 | 0.549 | 0.090 | 0.639 | 3.6% |
| 300 | 0.665 | 0.553 | 0.179 | 0.000 | 0.000 | 0.000 | 0.373 | 0.092 | 0.465 | 5.3% |
| 400 | 0.529 | 0.436 | 0.162 | 0.000 | 0.000 | 0.000 | 0.282 | 0.094 | 0.375 | 7.0% |
| 500 | 0.444 | 0.365 | 0.154 | 0.000 | 0.000 | 0.000 | 0.226 | 0.095 | 0.321 | 8.7% |
| 600 | 0.387 | 0.317 | 0.151 | 0.000 | 0.000 | 0.000 | 0.189 | 0.096 | 0.285 | 10.5% |
| 750 | 0.329 | 0.269 | 0.151 | 0.000 | 0.000 | 0.000 | 0.152 | 0.098 | 0.250 | 13.0% |
| 900 | 0.291 | 0.236 | 0.155 | 0.000 | 0.000 | 0.000 | 0.127 | 0.101 | 0.227 | 15.6% |

At 300 K the principal values are 0.179, 0.553 and 0.665, and the terms between branches give 20% of the mean. From 300 to 600 K the mean goes as T to the power −0.71, where particles with a classical heat capacity would give −1. The value at 50 K hangs on few modes, and is the least sure.

With the heat capacity C, the mean conductivity gives the diffusivity κ/C, which sets how fast a change of temperature spreads, and the effusivity √(κC), which sets how much heat a surface takes up.

| T (K) | κ (W/(m K)) | C (MJ/(m³ K)) | Diffusivity (mm²/s) | Effusivity (W √s/(m² K)) |
| --- | --- | --- | --- | --- |
| 100 | 1.10 | 1.14 | 0.960 | 1120 |
| 300 | 0.465 | 1.34 | 0.347 | 790 |
| 600 | 0.285 | 1.37 | 0.209 | 620 |

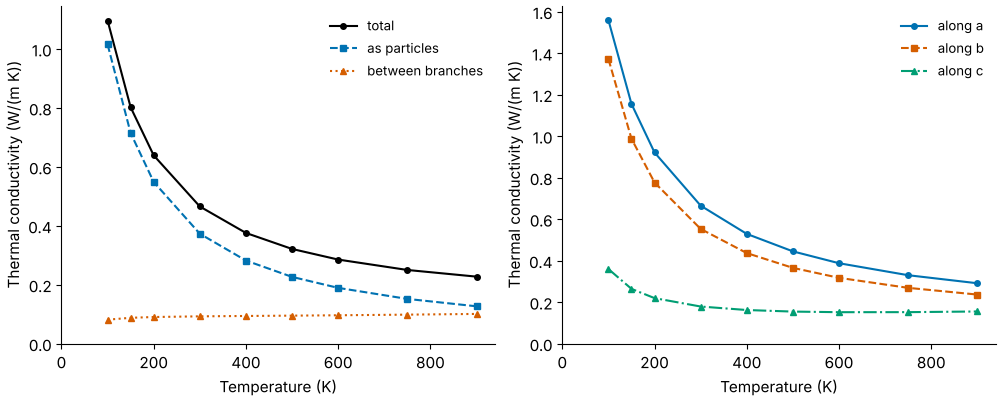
The lattice's thermal conductivity of S480, from the first run (on a mesh, with Lorentzian lines), as the mean over directions with its two parts (left), and in total along the conventional cell's axes (right).

#### Which phonons carry it

| Frequency (THz) | Particle conductivity at 300 K (mW/(m K)) |
| --- | --- |
| 0.00 to 0.48 | 71.5 |
| 0.48 to 0.96 | 80.9 |
| 0.96 to 1.43 | 70.7 |
| 1.43 to 1.91 | 38.7 |
| 1.91 to 2.39 | 16.0 |
| 2.39 to 2.87 | 1.1 |
| 2.87 to 3.35 | 2.4 |
| 3.35 to 3.83 | 11.1 |
| 3.83 to 4.30 | 14.7 |
| 4.30 to 4.78 | 16.5 |
| 4.78 to 5.26 | 2.1 |
| 5.26 to 5.74 | 19.1 |
| 5.74 to 6.22 | 26.5 |
| 6.22 to 6.70 | 0.6 |
| 6.70 to 7.17 | 0.0 |
| 7.17 to 7.65 | 0.7 |
| 7.65 to 8.13 | 0.0 |
| 8.13 to 8.61 | 0.0 |
| 8.61 to 9.09 | 0.0 |
| 9.09 to 9.57 | 0.2 |

| Mean free path up to (nm) | Share of the particle conductivity |
| --- | --- |
| 0.24 | 0.4% |
| 0.48 | 2.0% |
| 0.96 | 9.5% |
| 1.9 | 37.2% |
| 3.9 | 66.8% |
| 7.7 | 80.9% |
| 15 | 86.2% |
| 31 | 89.0% |
| 62 | 94.1% |
| 124 | 96.6% |

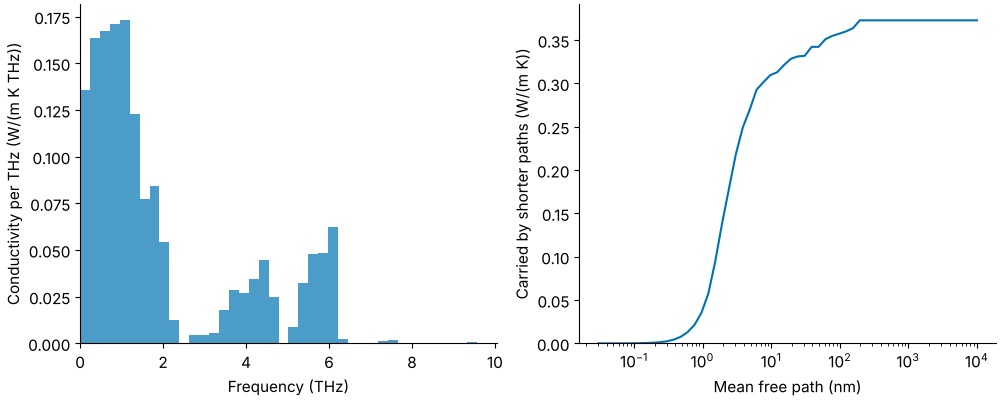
Which phonons of S480 carry the particle part of the conductivity at 300 K, by frequency (left) and accumulated over mean free path (right). Half of it comes from under 1.2 THz, and half from paths shorter than 2.5 nm.

Walls a distance L apart add a rate of about v/L to each mode. This is the mean conductivity with them, taking the terms between branches as unchanged, beside that of an isotopically pure crystal.

| T (K) | Large crystal | L = 10 nm | L = 30 nm | L = 100 nm | L = 1,000 nm | No isotopes |
| --- | --- | --- | --- | --- | --- | --- |
| 100 | 1.10 | 0.585 | 0.779 | 0.926 | 1.06 | 1.11 |
| 300 | 0.465 | 0.356 | 0.404 | 0.436 | 0.461 | 0.473 |
| 600 | 0.285 | 0.247 | 0.265 | 0.276 | 0.284 | 0.289 |

#### Convergence

At 300 K, as means over directions in W/(m K):

| Run | Wave vectors | Range of the constants (Å) | As particles | Between branches | Total |
| --- | --- | --- | --- | --- | --- |
| Main | 540 | 7.06 | 0.373 | 0.092 | 0.465 |
| Coarser mesh | 128 | 7.06 | 0.343 | 0.109 | 0.453 |
| Coarser mesh and shorter range | 128 | 5.80 | 0.320 | 0.108 | 0.428 |

The runs' differences give an error bar on the mean at 300 K. Where the finer mesh gives more, what a mesh misses is taken to go as its spacing.

| Source | Arithmetic | Change (W/(m K)) |
| --- | --- | --- |
| Mesh, carried on to an endless one | (0.465 − 0.453)/(∛(540/128) − 1) | 0.019 |
| Range of the constants | 0.428 − 0.453 | −0.025 |

The root of the sum of their squares is 0.031 W/(m K).

A finite mesh misses the longest sound waves, and relaxation times treat collisions that keep the crystal momentum as if they resisted the flow. Both tend to make the value too low, and leaving out four-phonon scattering and defects makes it too high.

### The polymorph's values

At 300 K the mean is 0.47 ± 0.03 W/(m K). That bar is the mean's alone, and covers the mesh and the range of the third-order constants, but those constants weren't tested against DFT for S480. It doesn't cover the harmonic supercell's size, four-phonon scattering, the shift of frequencies with temperature or defects, which may matter more.

At 300 K S480 conducts 0.665, 0.553 and 0.179 W/(m K) along its conventional axes a, b and c. Half of its particle part comes from mean free paths under 2.5 nm, and grains of 30 nm would bring the mean down to 0.404 W/(m K).

Along the cell's longest repeat S480 conducts 0.179 W/(m K) at 300 K on the main mesh, and 0.0919 on the coarser one. The main mesh is fine along that line and coarse across it, which can overstate the sound waves that run that way. So that value and the anisotropy aren't converged. The formula for the coherence counts beating within one layer, chain or molecular unit as flow, even where no force joins that unit to the next. So it can overstate the conductivity across weak bonds, and with it the mean, which the bar doesn't cover. In S480 57% of the rms force at 600 K isn't harmonic, so its values at that temperature and above are rough. For Au in S480 45% of the rms force isn't harmonic at 300 K, so that element's motion is rough from there. No separate long-range electric term is added to the phonons, so the splitting of longitudinal from transverse optical modes is missing at Γ and rough near it. The values are for a perfect crystal, and assume that the phase survives at each temperature.

Further known sources of error: the mesh of k-points or wave vectors.

## Powder patterns and thermal motion of polymorph S480

DFT here is VASP in r²SCAN+rVV10.

The phonons here are calculated in the learned interatomic potential that was used for the structure search.

A powder pattern is how a laboratory would recognise the phase. The lines' places follow from the cell by Bragg's law, λ = 2d sin θ, and their strengths from the structure factor F = Σ f·exp(−2π² g·U·g)·exp(2πi g·r), summed over the atoms. Here g is the reciprocal vector of length 1/d, r an atom's place, U its tensor of mean square displacements, and f its scattering strength. For X-rays f starts at the atomic number and falls with sin θ/λ, and for neutrons it's a fixed length, which doesn't grow with the atomic number. Both come from standard tables for neutral, natural atoms. The wavelength is set to λ = 1.5406 Å (copper Kα₁) throughout.

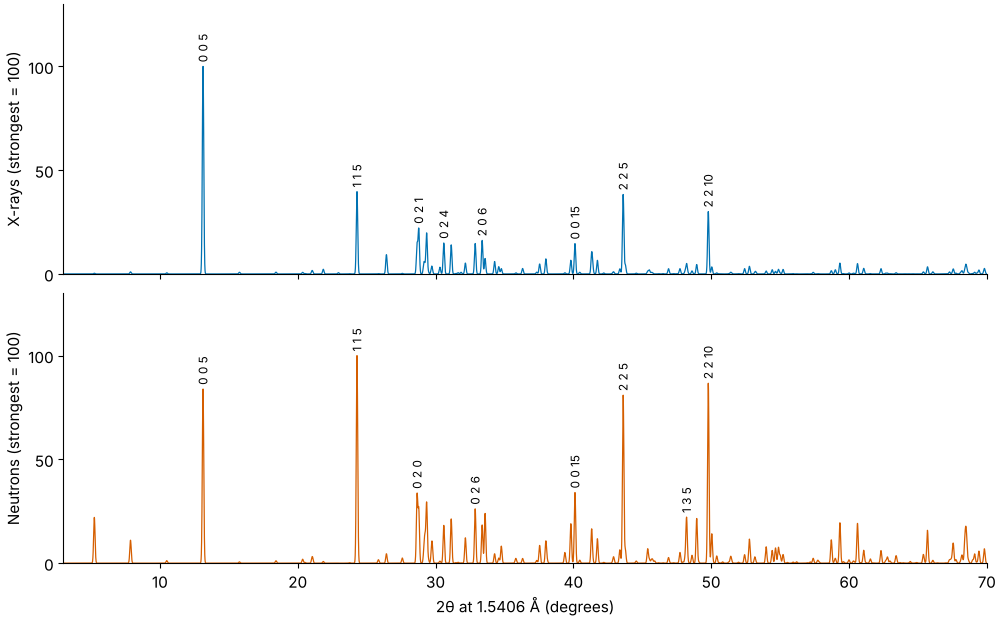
The calculated powder pattern of S480, for X-rays (top) and neutrons (bottom). Lines are given a full width of 0.12°, and some strong peaks are labelled, in the conventional cell of S480, by the reflection that adds the most at their top.

### Polymorph S480

DFT's static cell, in Cmm2, has a = 5.986, b = 6.072 and c = 33.962 Å, with α = 90.0°, β = 90.0° and γ = 90.0°. The thermal strain comes from the learned potential's phonons in twelve strained cells. To first order it is the elastic compliance times Σ E·γ/V, where E is a mode's energy with its zero-point part, γ its Grüneisen tensor and V the volume. At 300 K that gives 2.00%, 2.52% and −0.81% along a, b and c. The cell then has a = 6.106, b = 6.225 and c = 33.688 Å, with α = 90.0°, β = 90.0° and γ = 90.0°, which is 3.7% larger in volume. The fractional coordinates are left as DFT's.

#### Thermal motion

An atom of mass m has U = Σ E·e·e*/(m·ω²), averaged over the mesh's wave vectors and summed over the branches, where E is a mode's energy with its zero-point part and e the atom's part of its eigenvector. These come from the learned potential's harmonic phonons, on a mesh of 18×18×2. A finite mesh misses a little of the longest waves' motion. At 300 K the distinct sites have the following, in Å², with B = 8π²U for the mean.

| Element and Wyckoff letter | x | y | z | Least U | Middle | Greatest | Mean U | B |
| --- | --- | --- | --- | --- | --- | --- | --- | --- |
| Cl a | 0.0000 | 0.0000 | 0.5422 | 0.0238 | 0.0380 | 0.0419 | 0.0346 | 2.73 |
| Cl a | 0.0000 | 0.0000 | 0.9371 | 0.0242 | 0.0404 | 0.0443 | 0.0363 | 2.87 |
| I b | 0.5000 | 0.0000 | 0.0528 | 0.0285 | 0.0313 | 0.0334 | 0.0311 | 2.46 |
| I b | 0.5000 | 0.0000 | 0.2611 | 0.0239 | 0.0302 | 0.0349 | 0.0297 | 2.34 |
| I b | 0.5000 | 0.0000 | 0.4716 | 0.0258 | 0.0297 | 0.0334 | 0.0296 | 2.34 |
| I b | 0.5000 | 0.0000 | 0.6589 | 0.0293 | 0.0293 | 0.0300 | 0.0295 | 2.33 |
| I b | 0.5000 | 0.0000 | 0.8662 | 0.0256 | 0.0309 | 0.0332 | 0.0299 | 2.36 |
| I a | 0.0000 | 0.0000 | 0.1338 | 0.0246 | 0.0279 | 0.0301 | 0.0275 | 2.18 |
| I a | 0.0000 | 0.0000 | 0.3444 | 0.0249 | 0.0312 | 0.0347 | 0.0303 | 2.39 |
| I a | 0.0000 | 0.0000 | 0.7398 | 0.0255 | 0.0297 | 0.0298 | 0.0283 | 2.24 |
| Au e | 0.5000 | 0.2530 | 0.9913 | 0.0221 | 0.0298 | 0.0375 | 0.0298 | 2.35 |
| Au d | 0.2501 | 0.0000 | 0.1975 | 0.0254 | 0.0274 | 0.0338 | 0.0289 | 2.28 |
| Au d | 0.7518 | 0.0000 | 0.4084 | 0.0264 | 0.0275 | 0.0338 | 0.0292 | 2.31 |
| Au d | 0.2480 | 0.0000 | 0.5967 | 0.0240 | 0.0290 | 0.0323 | 0.0284 | 2.24 |
| Au e | 0.5000 | 0.2511 | 0.8033 | 0.0251 | 0.0268 | 0.0362 | 0.0294 | 2.32 |

| T (K) | Mean U of Cl | Mean U of I | Mean U of Au |
| --- | --- | --- | --- |
| 0 | 0.0041 | 0.0023 | 0.0020 |
| 100 | 0.0127 | 0.0101 | 0.0099 |
| 200 | 0.0239 | 0.0198 | 0.0195 |
| 300 | 0.0354 | 0.0295 | 0.0291 |
| 400 | 0.0470 | 0.0393 | 0.0388 |
| 600 | 0.0703 | 0.0588 | 0.0582 |
| 900 | 0.1053 | 0.0882 | 0.0872 |

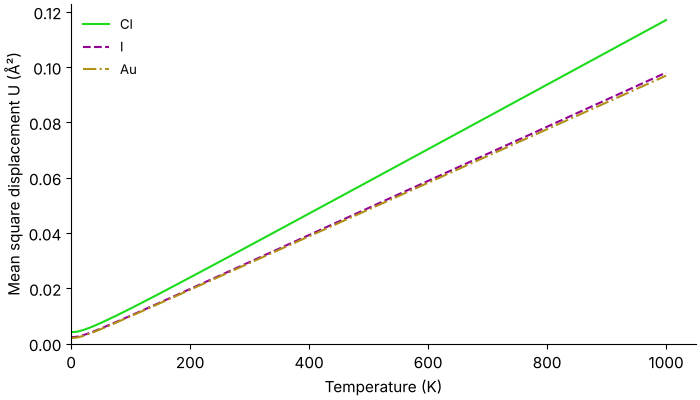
The harmonic mean square displacement along one direction in S480, averaged over directions and over each element's atoms. What remains at 0 K is zero-point motion.

#### The strongest X-ray line, worked through

For 0 0 5, d = 6.7376 Å, so 2θ = 13.13° and sin θ/λ = 0.0742 per Å. Each element's sum is over its atoms in the calculated cell of 20, and holds their phases and thermal factors.

| Element | f (electrons) | Sum, real part | Imaginary part |
| --- | --- | --- | --- |
| Cl | 15.97 | −0.630 | −1.870 |
| I | 50.72 | −2.767 | 1.718 |
| Au | 76.78 | 9.702 | −0.171 |

Adding f times each sum gives |F| = 596.2 electrons. The line's strength is |F|² times the number of equivalent reflections, 2, times the Lorentz and polarisation factor (1 + cos²2θ)/(sin²θ·cos θ) = 150.0. Neutrons have the same form without the factor 1 + cos²2θ.

#### Lines

From 2θ = 3.1° to 70°, 110 distinct reflections reach 1% of the strongest for X-rays or for neutrons. Reflections that overlap are listed apart.

| h k l | d (Å) | 2θ (°) | Equivalents | X-ray F (electrons) | X-ray strength (strongest = 100) | Neutron F (fm) | Neutron strength (strongest = 100) |
| --- | --- | --- | --- | --- | --- | --- | --- |
| 0 0 2 | 16.8441 | 5.24 | 2 | 13.8 | 0.3 | 11.2 | 22.1 |
| 0 0 3 | 11.2294 | 7.87 | 2 | 35.8 | 1.0 | 11.9 | 11.0 |
| 0 0 4 | 8.4220 | 10.50 | 2 | 35.6 | 0.6 | 5.2 | 1.2 |
| 0 0 5 | 6.7376 | 13.13 | 2 | 596.2 | 100.0 | 54.3 | 83.9 |
| 0 0 7 | 4.8126 | 18.42 | 2 | 78.4 | 0.9 | 8.9 | 1.1 |
| 1 1 0 | 4.3588 | 20.36 | 4 | 57.8 | 0.8 | 8.9 | 1.9 |
| 1 1 2 | 4.2198 | 21.04 | 8 | 53.0 | 1.2 | 6.2 | 1.7 |
| 0 0 8 | 4.2110 | 21.08 | 2 | 77.3 | 0.6 | 12.6 | 1.8 |
| 1 1 3 | 4.0634 | 21.86 | 8 | 75.3 | 2.2 | 4.4 | 0.8 |
| 1 1 5 | 3.6597 | 24.30 | 8 | 353.7 | 39.7 | 54.2 | 100.0 |
| 1 1 6 | 3.4430 | 25.86 | 8 | 23.8 | 0.2 | 7.4 | 1.6 |
| 0 0 10 | 3.3688 | 26.44 | 2 | 374.2 | 9.3 | 25.0 | 4.5 |
| 1 1 7 | 3.2307 | 27.59 | 8 | 33.7 | 0.3 | 9.6 | 2.5 |
| 0 2 0 | 3.1123 | 28.66 | 2 | 500.0 | 14.0 | 72.1 | 32.3 |
| 0 2 1 | 3.0991 | 28.78 | 4 | 439.2 | 21.4 | 45.2 | 25.2 |
| 0 2 2 | 3.0605 | 29.16 | 4 | 200.1 | 4.3 | 19.6 | 4.6 |
| 2 0 0 | 3.0528 | 29.23 | 2 | 232.5 | 2.9 | 43.4 | 11.3 |
| 2 0 1 | 3.0403 | 29.35 | 4 | 429.3 | 19.6 | 49.2 | 28.7 |
| 1 1 8 | 3.0285 | 29.47 | 8 | 63.6 | 0.9 | 8.9 | 1.9 |
| 2 0 2 | 3.0038 | 29.72 | 4 | 171.8 | 3.1 | 23.0 | 6.2 |
| 0 2 3 | 2.9993 | 29.76 | 4 | 100.3 | 1.0 | 22.2 | 5.7 |
| 2 0 3 | 2.9459 | 30.32 | 4 | 180.8 | 3.2 | 9.3 | 1.0 |
| 0 2 4 | 2.9194 | 30.60 | 4 | 391.8 | 14.9 | 40.7 | 18.2 |
| 2 0 4 | 2.8700 | 31.14 | 4 | 387.0 | 14.0 | 44.8 | 21.3 |
| 2 0 5 | 2.7807 | 32.16 | 4 | 245.0 | 5.2 | 34.9 | 12.2 |
| 0 2 6 | 2.7221 | 32.88 | 4 | 419.9 | 14.7 | 52.2 | 26.2 |
| 2 0 6 | 2.6820 | 33.38 | 4 | 447.9 | 16.2 | 44.4 | 18.4 |
| 1 1 10 | 2.6655 | 33.59 | 8 | 216.7 | 7.5 | 36.0 | 23.9 |
| 0 2 7 | 2.6134 | 34.28 | 4 | 280.8 | 6.0 | 22.6 | 4.5 |
| 0 0 13 | 2.5914 | 34.59 | 2 | 307.1 | 3.5 | 23.7 | 2.4 |
| 2 0 7 | 2.5779 | 34.77 | 4 | 186.5 | 2.6 | 30.8 | 8.2 |
| 1 1 11 | 2.5059 | 35.81 | 8 | 36.1 | 0.2 | 9.1 | 1.4 |
| 0 2 8 | 2.5029 | 35.85 | 4 | 74.0 | 0.4 | 11.9 | 1.2 |
| 2 0 8 | 2.4716 | 36.32 | 4 | 198.2 | 2.6 | 16.8 | 2.3 |
| 0 0 14 | 2.4063 | 37.34 | 2 | 164.1 | 0.8 | 18.5 | 1.3 |
| 0 2 9 | 2.3931 | 37.55 | 4 | 277.8 | 4.8 | 33.7 | 8.6 |
| 2 0 9 | 2.3657 | 38.00 | 4 | 345.3 | 7.2 | 37.8 | 10.5 |
| 1 1 12 | 2.3602 | 38.10 | 8 | 37.6 | 0.2 | 9.4 | 1.3 |
| 0 2 10 | 2.2860 | 39.38 | 4 | 100.9 | 0.6 | 27.3 | 5.1 |
| 2 0 10 | 2.2621 | 39.82 | 4 | 347.4 | 6.6 | 53.0 | 19.0 |
| 0 0 15 | 2.2459 | 40.12 | 2 | 737.7 | 14.6 | 101.0 | 34.0 |
| 1 1 13 | 2.2275 | 40.46 | 8 | 86.6 | 0.8 | 10.4 | 1.4 |
| 0 2 11 | 2.1829 | 41.33 | 4 | 425.3 | 9.1 | 50.3 | 16.0 |
| 2 2 0 | 2.1794 | 41.40 | 4 | 271.2 | 3.7 | 14.4 | 1.3 |
| 2 0 11 | 2.1621 | 41.74 | 4 | 357.3 | 6.3 | 43.1 | 11.5 |
| 0 0 16 | 2.1055 | 42.92 | 2 | 196.9 | 0.9 | 31.0 | 2.8 |
| 0 2 12 | 2.0846 | 43.37 | 4 | 233.1 | 2.5 | 33.2 | 6.4 |
| 2 2 5 | 2.0736 | 43.61 | 8 | 654.8 | 38.3 | 83.8 | 80.9 |
| 2 0 12 | 2.0664 | 43.77 | 4 | 309.8 | 4.2 | 33.2 | 6.3 |
| 2 2 6 | 2.0317 | 44.56 | 8 | 66.1 | 0.4 | 9.6 | 1.0 |
| 1 1 15 | 1.9964 | 45.39 | 8 | 126.2 | 1.3 | 25.3 | 6.9 |
| 0 2 13 | 1.9915 | 45.51 | 4 | 215.4 | 1.9 | 18.4 | 1.8 |
| 2 2 7 | 1.9853 | 45.66 | 8 | 93.1 | 0.7 | 11.6 | 1.4 |
| 0 0 17 | 1.9817 | 45.75 | 2 | 144.2 | 0.4 | 24.7 | 1.6 |
| 2 0 13 | 1.9756 | 45.90 | 4 | 20.0 | 0.0 | 14.2 | 1.1 |
| 2 2 8 | 1.9355 | 46.90 | 8 | 170.6 | 2.2 | 15.4 | 2.4 |
| 0 2 14 | 1.9037 | 47.74 | 4 | 260.1 | 2.5 | 32.2 | 5.1 |
| 2 0 14 | 1.8898 | 48.11 | 4 | 184.7 | 1.2 | 22.2 | 2.4 |
| 1 3 5 | 1.8860 | 48.21 | 8 | 253.1 | 4.6 | 47.0 | 21.4 |
| 2 2 9 | 1.8834 | 48.28 | 8 | 106.0 | 0.8 | 11.7 | 1.3 |
| 0 0 18 | 1.8716 | 48.61 | 2 | 289.0 | 1.5 | 39.8 | 3.8 |
| 3 1 5 | 1.8593 | 48.95 | 8 | 256.7 | 4.5 | 47.7 | 21.5 |
| 2 2 10 | 1.8299 | 49.79 | 8 | 674.1 | 30.0 | 97.1 | 86.5 |
| 0 2 15 | 1.8212 | 50.04 | 4 | 321.4 | 3.4 | 55.4 | 14.0 |
| 2 0 15 | 1.8091 | 50.40 | 4 | 125.1 | 0.5 | 27.7 | 3.5 |
| 2 2 11 | 1.7757 | 51.42 | 8 | 112.0 | 0.8 | 19.1 | 3.2 |
| 0 2 16 | 1.7439 | 52.43 | 4 | 295.4 | 2.6 | 31.1 | 4.1 |
| 2 0 16 | 1.7332 | 52.77 | 4 | 356.3 | 3.7 | 52.7 | 11.6 |
| 2 2 12 | 1.7215 | 53.16 | 8 | 84.2 | 0.4 | 18.1 | 2.7 |
| 1 1 18 | 1.7197 | 53.22 | 8 | 133.6 | 1.0 | 8.4 | 0.6 |
| 1 3 10 | 1.6971 | 53.99 | 8 | 160.5 | 1.4 | 31.3 | 7.9 |
| 0 0 20 | 1.6844 | 54.43 | 2 | 388.8 | 2.0 | 55.6 | 6.1 |
| 3 1 10 | 1.6775 | 54.67 | 8 | 153.0 | 1.3 | 30.5 | 7.3 |
| 0 2 17 | 1.6716 | 54.88 | 4 | 289.3 | 2.2 | 43.8 | 7.5 |
| 2 2 13 | 1.6679 | 55.01 | 8 | 85.6 | 0.4 | 21.6 | 3.7 |
| 2 0 17 | 1.6622 | 55.22 | 4 | 289.0 | 2.2 | 32.7 | 4.2 |
| 0 2 18 | 1.6039 | 57.41 | 4 | 151.0 | 0.5 | 20.4 | 1.5 |
| 2 0 18 | 1.5956 | 57.73 | 4 | 72.4 | 0.1 | 19.5 | 1.4 |
| 1 1 20 | 1.5712 | 58.72 | 8 | 185.4 | 1.6 | 39.9 | 11.2 |
| 2 2 15 | 1.5640 | 59.01 | 8 | 207.7 | 1.9 | 17.3 | 2.1 |
| 0 4 0 | 1.5562 | 59.34 | 2 | 686.6 | 5.2 | 105.9 | 19.4 |
| 0 2 19 | 1.5406 | 60.00 | 4 | 151.9 | 0.5 | 20.2 | 1.4 |
| 4 0 0 | 1.5264 | 60.62 | 2 | 686.1 | 5.0 | 106.8 | 19.1 |
| 0 4 5 | 1.5162 | 61.07 | 4 | 357.6 | 2.7 | 43.0 | 6.1 |
| 1 1 21 | 1.5055 | 61.55 | 8 | 64.0 | 0.2 | 17.6 | 2.0 |
| 4 0 5 | 1.4887 | 62.32 | 4 | 357.7 | 2.5 | 43.4 | 6.1 |
| 0 2 20 | 1.4814 | 62.66 | 4 | 132.0 | 0.3 | 18.8 | 1.1 |
| 1 3 15 | 1.4787 | 62.79 | 8 | 98.7 | 0.4 | 21.4 | 2.9 |
| 2 0 20 | 1.4748 | 62.97 | 4 | 74.1 | 0.1 | 17.8 | 1.0 |
| 3 1 15 | 1.4657 | 63.41 | 8 | 90.1 | 0.3 | 20.4 | 2.6 |
| 0 2 21 | 1.4259 | 65.40 | 4 | 233.5 | 1.0 | 36.9 | 4.1 |
| 3 3 5 | 1.4203 | 65.69 | 8 | 200.2 | 1.4 | 41.4 | 10.2 |
| 2 0 21 | 1.4201 | 65.70 | 4 | 260.7 | 1.2 | 31.2 | 2.9 |
| 2 2 18 | 1.4199 | 65.71 | 8 | 155.4 | 0.9 | 22.0 | 2.9 |
| 0 4 10 | 1.4127 | 66.09 | 4 | 239.9 | 1.0 | 21.1 | 1.3 |
| 4 0 10 | 1.3903 | 67.29 | 4 | 240.4 | 1.0 | 21.1 | 1.3 |
| 1 1 23 | 1.3884 | 67.39 | 8 | 30.0 | 0.0 | 16.5 | 1.6 |
| 2 4 0 | 1.3864 | 67.50 | 4 | 113.9 | 0.2 | 30.1 | 2.6 |
| 2 4 1 | 1.3852 | 67.57 | 8 | 262.9 | 2.3 | 38.1 | 8.3 |
| 2 4 2 | 1.3817 | 67.76 | 8 | 105.9 | 0.4 | 17.1 | 1.7 |
| 0 2 22 | 1.3740 | 68.20 | 4 | 296.7 | 1.4 | 35.5 | 3.6 |
| 4 2 0 | 1.3704 | 68.40 | 4 | 280.2 | 1.3 | 53.5 | 8.1 |
| 4 2 1 | 1.3693 | 68.46 | 8 | 272.6 | 2.4 | 36.3 | 7.4 |
| 2 0 22 | 1.3687 | 68.50 | 4 | 267.6 | 1.2 | 42.9 | 5.2 |
| 2 4 4 | 1.3680 | 68.54 | 8 | 236.4 | 1.8 | 34.5 | 6.7 |
| 4 2 2 | 1.3659 | 68.66 | 8 | 125.7 | 0.5 | 15.7 | 1.4 |
| 4 2 3 | 1.3604 | 68.98 | 8 | 60.6 | 0.1 | 16.4 | 1.5 |
| 2 4 5 | 1.3580 | 69.12 | 8 | 161.8 | 0.8 | 28.2 | 4.4 |
| 4 2 4 | 1.3527 | 69.43 | 8 | 243.7 | 1.9 | 32.4 | 5.8 |
| 2 4 6 | 1.3460 | 69.82 | 8 | 277.0 | 2.4 | 34.9 | 6.7 |

### Limits

As a test, six supercells were drawn from the harmonic phonons' own distribution of displacements, with zero-point motion. This is the rms force that the harmonic constants miss in them, as a share of the whole, at the first of 100, 300 and 600 K where it passes 40%. The test's supercell is smaller than the phonons', and has harmonic constants of its own. A large share need not shift an element's mean frequency much.

| T (K) | All atoms of S480 | Cl | I | Au |
| --- | --- | --- | --- | --- |
| 300 | 39% | 32% | 30% | 45% |
| 600 | 57% | 40% | 41% | 65% |

Texture, absorption, anomalous scattering and diffuse scattering are left out. In S480 57% of the rms force at 600 K isn't harmonic, so its values at that temperature and above are rough. For Au in S480 45% of the rms force isn't harmonic at 300 K, so that element's motion is rough from there. No separate long-range electric term is added to the phonons, so the splitting of longitudinal from transverse optical modes is missing at Γ and rough near it.

## Local structure and the atoms' vibrations of polymorph S480

The phonons here are calculated in the learned interatomic potential that was used for the structure search.

Total scattering and X-ray absorption fine structure see distances between atoms, blurred by vibration. Neighbours tend to move together, so the blur is less than their separate motions would give. For two atoms joined by the unit vector d, the mean square relative displacement is σ² = d·U₁·d + d·U₂·d − 2⟨(d·u₁)(d·u₂)⟩, where U is an atom's own mean square displacement and the last term is summed over all the phonons with their phases.

### Polymorph S480

The phonons are the learned potential's, from a supercell of 1440 atoms and a mesh of 18×18×2 wave vectors. Distances are those of its static structure, with no thermal expansion.

#### Near contacts

Each row is a set of contacts that symmetry makes equal, in the first shell of its two elements. Two elements are listed if their shortest distance is within 1.25 times the larger of their nearest-neighbour distances. A shell ends at the widest gap in their distances that begins within 1.35 times the shortest. σ² is in Å². The last column is the share of the two atoms' separate motion at 300 K that their moving together removes.

| Pair | Length (Å) | In the primitive cell | σ² at 20 K | σ² at 100 K | σ² at 200 K | σ² at 300 K | σ² at 450 K | σ² at 600 K | Correlation |
| --- | --- | --- | --- | --- | --- | --- | --- | --- | --- |
| Au–Cl | 2.349 | 2 | 0.0020 | 0.0021 | 0.0028 | 0.0036 | 0.0051 | 0.0066 | 94% |
| Au–Cl | 2.349 | 2 | 0.0020 | 0.0021 | 0.0028 | 0.0036 | 0.0051 | 0.0066 | 94% |
| Au–I | 2.569 | 2 | 0.0012 | 0.0015 | 0.0023 | 0.0033 | 0.0048 | 0.0063 | 95% |
| Au–I | 2.569 | 2 | 0.0012 | 0.0015 | 0.0023 | 0.0033 | 0.0048 | 0.0063 | 94% |
| Au–I | 2.597 | 2 | 0.0013 | 0.0016 | 0.0025 | 0.0036 | 0.0052 | 0.0069 | 93% |
| Au–I | 2.598 | 2 | 0.0013 | 0.0016 | 0.0025 | 0.0036 | 0.0053 | 0.0069 | 93% |
| Au–I | 2.600 | 2 | 0.0013 | 0.0016 | 0.0026 | 0.0037 | 0.0053 | 0.0071 | 93% |
| Au–I | 2.605 | 2 | 0.0013 | 0.0017 | 0.0026 | 0.0038 | 0.0055 | 0.0072 | 93% |
| Au–I | 2.605 | 2 | 0.0013 | 0.0017 | 0.0027 | 0.0038 | 0.0055 | 0.0073 | 93% |
| Au–I | 2.605 | 2 | 0.0013 | 0.0017 | 0.0026 | 0.0038 | 0.0055 | 0.0072 | 93% |

Where a shell is narrow, a measurement sees its thermal σ² and the static variance of its lengths added together. By kind, and split at any gap of over 0.2 Å, these are:

| Pair | Contacts in the primitive cell | Mean length (Å) | Static variance (Å²) | Thermal σ² at 20 K (Å²) | At 300 K | Range of lengths (Å) | Range of σ² at 300 K |
| --- | --- | --- | --- | --- | --- | --- | --- |
| Au–Cl | 4 | 2.349 | 0.0000 | 0.0020 | 0.0036 | 2.349 to 2.349 | 0.0036 to 0.0036 |
| Au–I | 16 | 2.593 | 0.0002 | 0.0013 | 0.0036 | 2.569 to 2.605 | 0.0033 to 0.0038 |

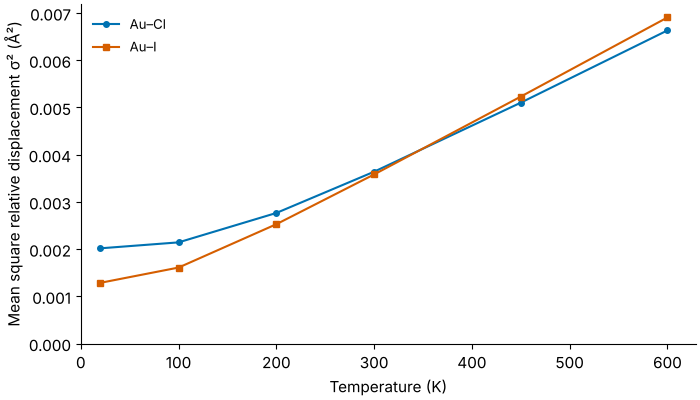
The mean σ² of each kind of near contact in S480. A stiff bond has a small value that rises slowly.

#### Pair distribution

Every pair within 13.5 Å adds a Gaussian of variance σ² at its distance. With ρᵢⱼ(r) the pairs of two elements per Å and per atom, each counted from both of its atoms, ρ the atoms per Å³ and w an element's weight, G(r) = Σ wᵢ·wⱼ·ρᵢⱼ(r)/(⟨w⟩²·r) − 4πr·ρ. Here ρ = 1/30.107. For X-rays w is taken as the atomic number, and for neutrons it is the natural element's scattering length in pymatgen's table. At 300 K, in 1/Å²:

| r (Å) | X-rays | neutrons |
| --- | --- | --- |
| 1.20 | −0.50 | −0.50 |
| 1.30 | −0.54 | −0.54 |
| 1.40 | −0.58 | −0.58 |
| 1.50 | −0.63 | −0.63 |
| 1.60 | −0.67 | −0.67 |
| 1.70 | −0.71 | −0.71 |
| 1.80 | −0.75 | −0.75 |
| 1.90 | −0.79 | −0.79 |
| 2.00 | −0.83 | −0.83 |
| 2.10 | −0.88 | −0.88 |
| 2.20 | −0.90 | −0.83 |
| 2.30 | −0.67 | 0.32 |
| 2.40 | −0.70 | 0.21 |
| 2.50 | 0.41 | 0.16 |
| 2.60 | 3.30 | 2.38 |
| 2.70 | 0.24 | −0.05 |
| 2.80 | −0.01 | −0.28 |
| 2.90 | 0.87 | 0.39 |
| 3.00 | 1.33 | 0.73 |
| 3.10 | 0.88 | 0.38 |
| 3.20 | −0.06 | −0.35 |
| 3.30 | −0.82 | −0.90 |
| 3.40 | −1.17 | −1.10 |
| 3.50 | −1.20 | −0.97 |
| 3.60 | −0.96 | −0.55 |
| 3.70 | −0.45 | 0.09 |
| 3.80 | 0.27 | 0.80 |
| 3.90 | 1.01 | 1.36 |
| 4.00 | 1.53 | 1.61 |
| 4.10 | 1.70 | 1.56 |
| 4.20 | 1.51 | 1.27 |
| 4.30 | 0.99 | 0.79 |
| 4.40 | 0.25 | 0.18 |
| 4.50 | −0.49 | −0.39 |
| 4.60 | −0.98 | −0.75 |
| 4.70 | −1.09 | −0.81 |
| 4.80 | −0.90 | −0.54 |
| 4.90 | −0.62 | −0.13 |
| 5.00 | −0.56 | −0.31 |
| 5.10 | −0.57 | −0.58 |
| 5.20 | −0.62 | −0.67 |
| 5.30 | −1.06 | −0.98 |
| 5.40 | −1.31 | −1.07 |
| 5.50 | −1.17 | −0.83 |
| 5.60 | −0.72 | −0.40 |
| 5.70 | −0.08 | 0.10 |
| 5.80 | 0.51 | 0.48 |
| 5.90 | 0.79 | 0.59 |
| 6.00 | 0.62 | 0.39 |
| 6.10 | 0.13 | −0.01 |
| 6.20 | −0.38 | −0.37 |
| 6.30 | −0.60 | −0.49 |
| 6.40 | −0.38 | −0.30 |
| 6.50 | 0.15 | 0.08 |
| 6.60 | 0.72 | 0.46 |
| 6.70 | 1.07 | 0.67 |
| 6.80 | 1.08 | 0.66 |
| 6.90 | 0.82 | 0.50 |
| 7.00 | 0.47 | 0.27 |
| 7.10 | 0.14 | 0.04 |
| 7.20 | −0.13 | −0.19 |
| 7.30 | −0.32 | −0.35 |
| 7.40 | −0.40 | −0.34 |
| 7.50 | −0.35 | −0.14 |
| 7.60 | −0.18 | 0.19 |
| 7.70 | −0.01 | 0.47 |
| 7.80 | 0.06 | 0.52 |
| 7.90 | −0.01 | 0.30 |
| 8.00 | −0.13 | −0.04 |

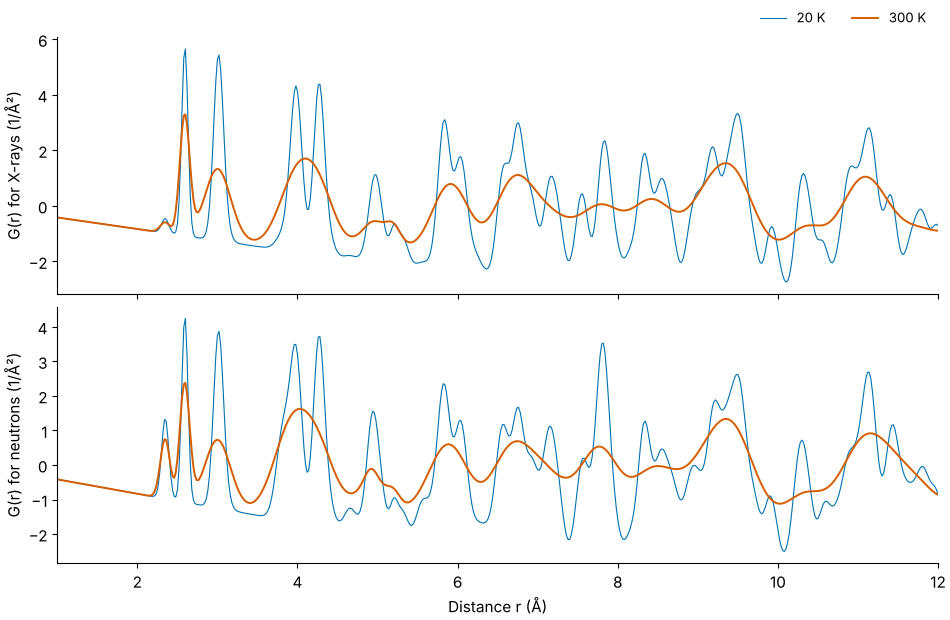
The reduced pair distribution function of S480 at 20 and 300 K, weighted for X-rays and for neutrons. The peaks' widths come from harmonic vibration alone, with no instrument's blur.

#### Kinetic energies and isotopes

An atom's kinetic energy K is half of its share of every mode's energy, and its mean force constant is its mass times its mean square angular frequency. K exceeds the classical 3kT/2 by an amount that, when hot, goes as the force constant over the mass, so among one element's sites the stiffest draws the heavy isotopes most. Modes too soft to count elsewhere are given their classical energy here. For a nominal isotope one unit heavier than the element's mean mass m, whether or not it has one, ln β = (K/kT − 3/2)/(m + 1), to first order in the mass. For the first site below at 300 K that is (42.242/25.852 − 1.5)/(35.45 + 1) = 3.68×10⁻³. Between two phases at equilibrium the difference of their 1000 ln β is the vibrational part of the fractionation, per thousand. In the heaviest elements the nucleus's size matters more.

| Element | Atoms | Nearest neighbour (Å) | K at 20 K (meV) | K at 300 K | K at 600 K | Force constant (N/m) | 1000 ln β at 300 K | At 600 K |
| --- | --- | --- | --- | --- | --- | --- | --- | --- |
| Cl | 1 | 2.349 | 18.146 | 42.242 | 79.326 | 100 | 3.68 | 0.94 |
| Cl | 1 | 2.349 | 18.141 | 42.231 | 79.320 | 100 | 3.66 | 0.94 |
| I | 1 | 2.569 | 9.656 | 39.845 | 78.094 | 109 | 0.32 | 0.08 |
| I | 1 | 2.600 | 9.090 | 39.709 | 78.025 | 95 | 0.28 | 0.07 |
| I | 1 | 2.597 | 9.218 | 39.733 | 78.037 | 97 | 0.29 | 0.07 |
| I | 1 | 2.569 | 9.647 | 39.845 | 78.094 | 109 | 0.32 | 0.08 |
| I | 1 | 2.598 | 9.203 | 39.729 | 78.035 | 97 | 0.29 | 0.07 |
| I | 1 | 2.605 | 9.213 | 39.714 | 78.028 | 95 | 0.28 | 0.07 |
| I | 1 | 2.605 | 8.997 | 39.684 | 78.013 | 92 | 0.27 | 0.07 |
| I | 1 | 2.605 | 9.214 | 39.714 | 78.027 | 95 | 0.28 | 0.07 |
| Au | 2 | 2.349 | 7.035 | 39.470 | 77.907 | 110 | 0.14 | 0.03 |
| Au | 2 | 2.600 | 6.821 | 39.376 | 77.858 | 94 | 0.12 | 0.03 |
| Au | 2 | 2.597 | 6.837 | 39.381 | 77.860 | 95 | 0.12 | 0.03 |
| Au | 2 | 2.349 | 7.009 | 39.468 | 77.906 | 110 | 0.13 | 0.03 |
| Au | 2 | 2.598 | 6.866 | 39.383 | 77.861 | 95 | 0.12 | 0.03 |

### Limits

As a test, six supercells were drawn from the harmonic phonons' own distribution of displacements, with zero-point motion. This is the rms force that the harmonic constants miss in them, as a share of the whole, at the first of 100, 300 and 600 K where it passes 40%. The test's supercell is smaller than the phonons', and has harmonic constants of its own. A large share need not shift an element's mean frequency much.

| T (K) | All atoms of S480 | Cl | I | Au |
| --- | --- | --- | --- | --- |
| 300 | 39% | 32% | 30% | 45% |
| 600 | 57% | 40% | 41% | 65% |

The motion is harmonic, so the peaks are symmetric. These values have no error bar of their own. In S480 57% of the rms force at 600 K isn't harmonic, so its values at that temperature and above are rough. For Au in S480 45% of the rms force isn't harmonic at 300 K, so that element's motion is rough from there. No separate long-range electric term is added to the phonons, so the splitting of longitudinal from transverse optical modes is missing at Γ and rough near it.

## Optical properties of Au5I4Cl in polymorph S480

It is one ordered structure, in space group Cmm2.

#### Set-up

The cell has 20 atoms, and these vectors in Å, which fix the axes x, y and z and all fractional coordinates: a₁ = (2.9930, -3.0358, 0.0000); a₂ = (2.9930, 3.0358, 0.0000); a₃ = (0.0000, 0.0000, 33.9620). The ground state is that of r²SCAN+rVV10 in VASP, at 600 eV on a 6×6×1 mesh, with 260 valence electrons.

```
       N       E                     dE             d eps       ncg     rms          rms(c)
DAV:   1    -0.702330000458E+03   -0.70233E+03   -0.59471E+00  5744   0.284E+01    0.145E+01
DAV:   2    -0.702220666842E+03    0.10933E+00   -0.72469E-01  6216   0.890E+00    0.841E+00
DAV:   3    -0.702204111950E+03    0.16555E-01   -0.27915E-01  7136   0.419E+00    0.159E+00
DAV:   4    -0.702204514516E+03   -0.40257E-03   -0.77266E-02  6672   0.237E+00    0.963E-01
DAV:   5    -0.702204819182E+03   -0.30467E-03   -0.90972E-03  7200   0.601E-01    0.366E-01
DAV:   6    -0.702204623003E+03    0.19618E-03   -0.12433E-03  5904   0.217E-01    0.248E-01
DAV:   7    -0.702204600861E+03    0.22142E-04   -0.58387E-04  6016   0.117E-01    0.105E-01
DAV:   8    -0.702204597485E+03    0.33759E-05   -0.15069E-04  5552   0.697E-02    0.610E-02
DAV:   9    -0.702204597999E+03   -0.51365E-06   -0.12102E-05  3104   0.317E-02
   1 F= -.70220460E+03 E0= -.70220460E+03  d E =-.887231E-16
```

Its density was then held while many empty bands were found on other meshes. ε₂ is the sum of the squared dipoles of all the vertical transitions at each energy, integrated by tetrahedra, and ε₁ follows from it by the Kramers–Kronig relation. This treats electrons and holes as independent, so it has no excitons, no local fields and no transitions that need a phonon. These are the optical run's main settings.

```
ENCUT = 600
NBANDS = 310
ISMEAR = -5
SIGMA = 0.03
METAGGA = R2SCAN
LUSE_VDW = True
BPARAM = 11.95
CPARAM = 0.0093
ICHARG = 11
LOPTICS = True
OMEGAMAX = 120
NEDOS = 12001
CSHIFT = 1e-06
```

#### Convergence

On the 7×7×1 mesh VASP's real part begins with the static tensor:

```
  frequency dependent      REAL DIELECTRIC FUNCTION (independent particle, no local field effects) density-density
     E(ev)        X           Y           Z          XY          YZ          ZX
    0.000000    6.802229    6.402785    6.907894    0.000000    0.000000    0.000000
```

On the 9×9×2 mesh VASP's real part begins with the static tensor:

```
  frequency dependent      REAL DIELECTRIC FUNCTION (independent particle, no local field effects) density-density
     E(ev)        X           Y           Z          XY          YZ          ZX
    0.000000    6.779616    6.429139    6.886022    0.000000    0.000000    0.000000
```

| Mesh | Distinct points | Bands | Complete to (eV) | Least direct gap (eV) | ε₁(0) along x | Along y | Along z | Mean |
| --- | --- | --- | --- | --- | --- | --- | --- | --- |
| 7×7×1 | 16 | 312 | 22.83 | 1.564 | 6.802 | 6.403 | 6.908 | 6.704 |
| 9×9×2 | 50 | 320 | 23.36 | 1.564 | 6.780 | 6.429 | 6.886 | 6.698 |

A run is complete up to its top band's lowest level, measured from the valence top. VASP rounds the number of bands up to suit its processors, so two meshes can have unlike numbers. The finer mesh is the one used from here on. As a check, the static limit was also summed directly from the dipoles at the mesh's points, as ε = 1 + (8π e²/V) Σ w r²/ΔE, where r² is the squared dipole as a mean over x, y and z, with e² = 14.400 eV Å, V = 617.16 Å³ and w each point's weight with its spins. That gives 6.729, against 6.698 from VASP. Up to 20 eV, where both runs are complete, this sum is 6.624 on the coarser mesh and 6.617 on the finer. The table shows how this sum and the oscillator strengths build up with the transitions' energy.

| Up to (eV) | ε₁(0) so far | Electrons' worth of strength |
| --- | --- | --- |
| 2 | 1.004 | 0.01 |
| 3 | 1.351 | 1.16 |
| 4 | 2.721 | 8.75 |
| 5 | 4.024 | 20.49 |
| 6 | 4.735 | 29.98 |
| 7 | 5.205 | 38.84 |
| 8 | 5.468 | 45.43 |
| 9 | 5.708 | 53.19 |
| 10 | 5.913 | 61.45 |
| 12 | 6.195 | 76.51 |
| 14 | 6.365 | 89.22 |
| 16 | 6.480 | 100.77 |
| 18 | 6.560 | 111.02 |
| 20 | 6.617 | 120.14 |
| 22 | 6.656 | 127.99 |
| 24 | 6.687 | 135.12 |
| 26 | 6.709 | 141.24 |
| 28 | 6.721 | 145.17 |
| 30 | 6.724 | 146.19 |
| all | 6.729 | 156.86 |

A complete set of bands would give about the cell's 260 electrons, so 103 are missing, all in transitions above 23.36 eV. One electron's strength at the energy ΔE adds (4π e² ħ²/mV)/ΔE² = 2.23 eV²/ΔE² to the static permittivity. So the permittivity here is too low, by at most 103 × 2.23/23.36² = 0.42, and by less as far as those transitions lie higher.

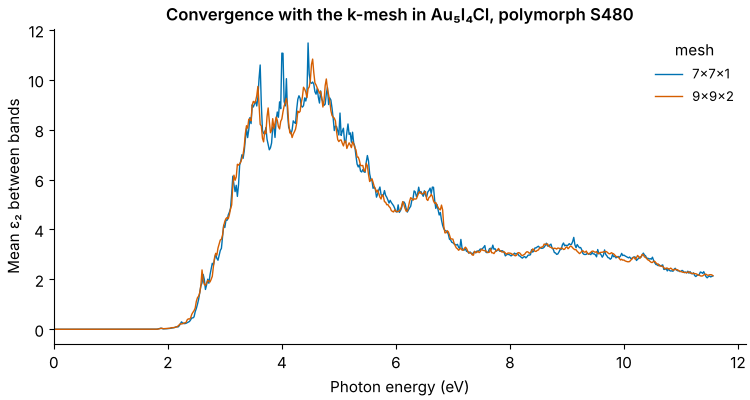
The mean ε₂ of transitions between bands on each k-mesh, as calculated, with no shift and no further smoothing.

#### The gap

The band edges were sought on the finer mesh and in a further run at the held density, at Γ and at the band edges' own points. These are VASP's levels in eV round the gap, where the edges and the least direct gap lie.

```
 k-point     1 :       0.0000    0.0000    0.0000
  band No.  band energies     occupation
    129       3.6546      2.00000
    130       3.8195      2.00000
    131       5.3835      0.00000
    132       5.6147      0.00000
 k-point     2 :       0.5000    0.0000   -0.5000
  band No.  band energies     occupation
    129       2.6680      2.00000
    130       2.7731      2.00000
    131       5.0939      0.00000
    132       5.4082      0.00000
```

So r²SCAN+rVV10 has the valence top at Γ and the conduction bottom at (0.5, 0, -0.5), and its gap is 5.0939 − 3.8195 = 1.274 eV. The least direct gap is 1.564 eV, at Γ.

A semilocal functional tends to make gaps too narrow, so the levels were calculated again in the hybrid HSE06. A gap needs fewer k-points than a spectrum does. It was run at 500 eV on a 4×4×1 mesh, with the band edges' own points added at no weight where the mesh lacks them. r²SCAN was run first with the same settings and no rVV10, to give the starting orbitals and a gap to compare with.

```
 k-point     1 :       0.0000    0.0000    0.0000
  band No.  band energies     occupation
    129       3.6626      2.00000
    130       3.8350      2.00000
    131       5.4302      0.00000
    132       5.6717      0.00000
 k-point     8 :       0.5000    0.0000   -0.5000
  band No.  band energies     occupation
    129       2.6849      2.00000
    130       2.7906      2.00000
    131       5.1279      0.00000
    132       5.4388      0.00000
```

Its gap is 5.1279 − 3.8350 = 1.293 eV, and its least direct gap among these few points 1.595 eV. The hybrid then took these settings and cycles.

```
ENCUT = 500
NBANDS = 152
GGA = PE
LHFCALC = True
HFSCREEN = 0.20787
PRECFOCK = Fast
```

```
       N       E                     dE             d eps       ncg     rms          rms(c)
DAV:   1    -0.346661087838E+02   -0.34666E+02   -0.41961E+00  3856   0.226E+01    0.131E+01
DAV:   2    -0.347393419287E+02   -0.73233E-01   -0.42269E-01  4000   0.288E+00    0.108E+01
DAV:   3    -0.347405113408E+02   -0.11694E-02   -0.36468E-02  4352   0.114E+00    0.795E+00
DAV:   4    -0.347392807944E+02    0.12305E-02   -0.33763E-03  2444   0.509E-01    0.570E+00
DAV:   5    -0.347396266671E+02   -0.34587E-03   -0.77010E-03  2572   0.362E-01    0.434E+00
DAV:   6    -0.347402131288E+02   -0.58646E-03   -0.10512E-03  1656   0.268E-01    0.334E+00
DAV:   7    -0.347405723309E+02   -0.35920E-03   -0.74480E-04  1432   0.250E-01    0.250E+00
DAV:   8    -0.347408199390E+02   -0.24761E-03   -0.63054E-04  1396   0.275E-01    0.193E+00
DAV:   9    -0.347409941589E+02   -0.17422E-03   -0.55832E-04  1396   0.223E-01
   1 F= -.34740994E+02 E0= -.34740994E+02  d E =-.134680E-19
```

These are its levels at every point that was run.

```
 k-point     1 :       0.0000    0.0000    0.0000
  band No.  band energies     occupation
    129       3.3093      2.00000
    130       3.4833      2.00000
    131       5.6732      0.00000
    132       5.9027      0.00000
 k-point     2 :       0.2500    0.0000    0.0000
  band No.  band energies     occupation
    129       2.6820      2.00000
    130       2.8535      2.00000
    131       6.0358      0.00000
    132       6.2050      0.00000
 k-point     3 :       0.5000    0.0000    0.0000
  band No.  band energies     occupation
    129       2.2786      2.00000
    130       2.3836      2.00000
    131       5.4402      0.00000
    132       5.6169      0.00000
 k-point     4 :       0.2500    0.2500    0.0000
  band No.  band energies     occupation
    129       2.5043      2.00000
    130       2.8856      2.00000
    131       6.0567      0.00000
    132       6.2097      0.00000
 k-point     5 :       0.5000    0.2500    0.0000
  band No.  band energies     occupation
    129       2.2681      2.00000
    130       2.4019      2.00000
    131       5.7559      0.00000
    132       5.8271      0.00000
 k-point     6 :      -0.2500    0.2500    0.0000
  band No.  band energies     occupation
    129       2.6604      2.00000
    130       2.7914      2.00000
    131       6.0511      0.00000
    132       6.2974      0.00000
 k-point     7 :       0.5000    0.5000    0.0000
  band No.  band energies     occupation
    129       3.0451      2.00000
    130       3.0832      2.00000
    131       5.7524      0.00000
    132       5.8227      0.00000
 k-point     8 :       0.5000    0.0000   -0.5000
  band No.  band energies     occupation
    129       2.2787      2.00000
    130       2.3836      2.00000
    131       5.3991      0.00000
    132       5.7042      0.00000
```

The valence top lies at Γ and the conduction bottom at (0.5, 0, -0.5), so the gap is 5.3991 − 3.4833 = 1.916 eV. Among these points the least direct gap is 2.190 eV, at Γ. At the same settings the hybrid thus changes the gap by +0.623 eV. Those settings, with no rVV10, a lower cutoff and fewer points, take the gap from r²SCAN+rVV10's 1.274 to 1.293 eV, which no error bar here covers. Against the gap of the spectrum's own bands, HSE06's lies 1.9158 − 1.2744 = 0.6414 eV higher. Moving all their empty levels up by that puts their least direct gap at 1.564 + 0.641 = 2.21 eV.

For an error bar both were run again on a 3×3×1 mesh. First r²SCAN, then HSE06:

```
 k-point     1 :       0.0000    0.0000    0.0000
  band No.  band energies     occupation
    129       3.6722      2.00000
    130       3.8457      2.00000
    131       5.4331      0.00000
    132       5.6749      0.00000
 k-point     5 :       0.5000    0.0000   -0.5000
  band No.  band energies     occupation
    129       2.7008      2.00000
    130       2.8056      2.00000
    131       5.1303      0.00000
    132       5.4416      0.00000
```

```
 k-point     1 :       0.0000    0.0000    0.0000
  band No.  band energies     occupation
    129       3.3118      2.00000
    130       3.4876      2.00000
    131       5.6787      0.00000
    132       5.9097      0.00000
 k-point     5 :       0.5000    0.0000   -0.5000
  band No.  band energies     occupation
    129       2.2894      2.00000
    130       2.3939      2.00000
    131       5.4013      0.00000
    132       5.7108      0.00000
```

Here the gaps are 5.1303 − 3.8457 = 1.285 eV and 5.4013 − 3.4876 = 1.914 eV, so the hybrid's change is +0.629 eV. HSE06's gaps on the two meshes differ by |1.9158 − 1.9137| = 0.0021 eV.

Heavy atoms' orbitals make up part of the band edges, so r²SCAN was also run with spinors and spin–orbit coupling, self-consistently on a 3×3×1 mesh with the band edges' own points added. Without the coupling it gave edges that are already printed above. These are the edges with it, where each level holds one electron.

```
 k-point     1 :       0.0000    0.0000    0.0000
  band No.  band energies     occupation
    257       3.7611      1.00000
    258       3.7611      1.00000
    259       3.9394      1.00000
    260       3.9394      1.00000
    261       5.4440      0.00000
    262       5.4440      0.00000
    263       5.6780      0.00000
    264       5.6780      0.00000
 k-point     5 :       0.5000    0.0000   -0.5000
  band No.  band energies     occupation
    257       2.8016      1.00000
    258       2.8016      1.00000
    259       2.8979      1.00000
    260       2.8979      1.00000
    261       5.1317      0.00000
    262       5.1317      0.00000
    263       5.4322      0.00000
    264       5.4322      0.00000
```

The gap goes from 5.1303 − 3.8457 = 1.285 eV to 5.1317 − 3.9394 = 1.192 eV, a change of -0.092 eV. Added to HSE06's gap, that gives 1.82 eV. The spectrum below leaves the coupling out.

#### Which transitions are allowed

A transition's oscillator strength along an axis is f = ΔE |r|² / (ħ²/2m), with r the dipole between its two states, read from VASP's file WAVEDER. It is added up over degenerate levels, for one spin. ħ²/2m is 3.810 eV Å². Here and below, physical constants are CODATA's. V1 is the highest filled band and C1 the lowest empty one. Here a transition counts as allowed if f reaches 0.05 along some axis, as forbidden if it stays under 0.001, and as weak in between. These are the lowest at the points of the further run, among those from at most the 11 highest filled bands to at most the 7 lowest empty ones, with r²SCAN+rVV10's own energies.

At Γ:

| ΔE (eV) | From | To | r² along x, y, z (Å²) | f along x | f along y | f along z | Kind |
| --- | --- | --- | --- | --- | --- | --- | --- |
| 1.564 | V1 (Au d 55% and I p 40%) | C1 (Au d 38%, I p 19%, Au s 13% and I s 11%) | 0.0277, 0.0000, 0.0000 | 0.0114 | 0.0000 | 0.0000 | weak |
| 1.729 | V2 (Au d 55% and I p 41%) | C1 (Au d 38%, I p 19%, Au s 13% and I s 11%) | 0.0000, 0.1274, 0.0000 | 0.0000 | 0.0578 | 0.0000 | allowed |
| 1.795 | V1 (Au d 55% and I p 40%) | C2 (Au d 31%, I p 21%, Au s 12% and Au p 12%) | 0.1230, 0.0000, 0.0000 | 0.0580 | 0.0000 | 0.0000 | allowed |
| 1.960 | V2 (Au d 55% and I p 41%) | C2 (Au d 31%, I p 21%, Au s 12% and Au p 12%) | 0.0000, 0.7354, 0.0000 | 0.0000 | 0.3783 | 0.0000 | allowed |
| 1.968 | V3 (Au d 55% and I p 40%) | C1 (Au d 38%, I p 19%, Au s 13% and I s 11%) | 0.1558, 0.0000, 0.0000 | 0.0805 | 0.0000 | 0.0000 | allowed |
| 2.003 | V1 (Au d 55% and I p 40%) | C3 (Au d 31%, I p 25%, I s 18% and Au s 13%) | 0.5755, 0.0000, 0.0000 | 0.3025 | 0.0000 | 0.0000 | allowed |
| 2.060 | V4 (Au d 58% and I p 34%) | C1 (Au d 38%, I p 19%, Au s 13% and I s 11%) | 0.0152, 0.0000, 0.0000 | 0.0082 | 0.0000 | 0.0000 | weak |
| 2.168 | V2 (Au d 55% and I p 41%) | C3 (Au d 31%, I p 25%, I s 18% and Au s 13%) | 0.0000, 0.0946, 0.0000 | 0.0000 | 0.0538 | 0.0000 | allowed |
| 2.185 | V5 (Au d 57% and I p 34%) | C1 (Au d 38%, I p 19%, Au s 13% and I s 11%) | 0.0000, 0.1177, 0.0000 | 0.0000 | 0.0675 | 0.0000 | allowed |
| 2.200 | V3 (Au d 55% and I p 40%) | C2 (Au d 31%, I p 21%, Au s 12% and Au p 12%) | 1.2112, 0.0000, 0.0000 | 0.6993 | 0.0000 | 0.0000 | allowed |
| 2.292 | V4 (Au d 58% and I p 34%) | C2 (Au d 31%, I p 21%, Au s 12% and Au p 12%) | 0.0643, 0.0000, 0.0000 | 0.0387 | 0.0000 | 0.0000 | weak |
| 2.299 | V6 (I p 70% and Au d 28%) | C1 (Au d 38%, I p 19%, Au s 13% and I s 11%) | 0.0000, 0.0180, 0.0000 | 0.0000 | 0.0109 | 0.0000 | weak |

At (0.5, 0, -0.5):

| ΔE (eV) | From | To | r² along x, y, z (Å²) | f along x | f along y | f along z | Kind |
| --- | --- | --- | --- | --- | --- | --- | --- |
| 2.321 | V1 (I p 73% and Au d 21%) | C1 (Au d 26%, Au s 24% and I p 23%) | 0.0000, 0.0000, 0.0040 | 0.0000 | 0.0000 | 0.0024 | weak |
| 2.426 | V2 (I p 74% and Au d 22%) | C1 (Au d 26%, Au s 24% and I p 23%) | 0.0132, 0.0380, 0.0000 | 0.0084 | 0.0242 | 0.0000 | weak |
| 2.482 | V3 (I p 73% and Au d 22%) | C1 (Au d 26%, Au s 24% and I p 23%) | 0.0000, 0.0000, 0.0432 | 0.0000 | 0.0000 | 0.0281 | weak |
| 2.625 | V4 (I p 72% and Au d 22%) | C1 (Au d 26%, Au s 24% and I p 23%) | 0.1379, 0.0432, 0.0000 | 0.0950 | 0.0298 | 0.0000 | allowed |
| 2.635 | V1 (I p 73% and Au d 21%) | C2 (Au d 25%, Au s 23%, I p 22% and Cl p 13%) | 0.0000, 0.0000, 0.0637 | 0.0000 | 0.0000 | 0.0440 | weak |
| 2.643 | V1 (I p 73% and Au d 21%) | C3 (I p 33%, Au d 24% and Au s 22%) | 0.0354, 0.0234, 0.0000 | 0.0245 | 0.0162 | 0.0000 | weak |
| 2.664 | V5 (I p 73% and Au d 22%) | C1 (Au d 26%, Au s 24% and I p 23%) | 0.0000, 0.0000, 0.0094 | 0.0000 | 0.0000 | 0.0066 | weak |
| 2.740 | V2 (I p 74% and Au d 22%) | C2 (Au d 25%, Au s 23%, I p 22% and Cl p 13%) | 0.0131, 0.0008, 0.0000 | 0.0095 | 0.0006 | 0.0000 | weak |
| 2.749 | V2 (I p 74% and Au d 22%) | C3 (I p 33%, Au d 24% and Au s 22%) | 0.0000, 0.0000, 0.0945 | 0.0000 | 0.0000 | 0.0682 | allowed |
| 2.776 | V6 (I p 69% and Au d 25%) | C1 (Au d 26%, Au s 24% and I p 23%) | 0.0000, 0.0000, 0.0855 | 0.0000 | 0.0000 | 0.0623 | allowed |
| 2.796 | V3 (I p 73% and Au d 22%) | C2 (Au d 25%, Au s 23%, I p 22% and Cl p 13%) | 0.0000, 0.0000, 0.0609 | 0.0000 | 0.0000 | 0.0447 | weak |
| 2.804 | V3 (I p 73% and Au d 22%) | C3 (I p 33%, Au d 24% and Au s 22%) | 0.0271, 0.0071, 0.0000 | 0.0199 | 0.0053 | 0.0000 | weak |

The lowest transition, at Γ, goes from Au d 55% and I p 40% to Au d 38%, I p 19%, Au s 13% and I s 11%. It is weak, with f = 0.011 along x. The lowest allowed one at the points listed lies 0.165 eV higher, at Γ.

#### The spectrum

These are rows of VASP's imaginary part, every 0.1 eV and then every 0.5, on the 9×9×2 mesh, from just under the gap, before any shift.

```
  frequency dependent IMAGINARY DIELECTRIC FUNCTION (independent particle, no local field effects) density-density
     E(ev)      X         Y         Z        XY        YZ        ZX
    1.300000    0.000000    0.000000    0.000000    0.000000    0.000000    0.000000
    1.400000    0.000000    0.000000    0.000000    0.000000    0.000000    0.000000
    1.500000    0.000000    0.000000    0.000000    0.000000    0.000000    0.000000
    1.600000    0.000251    0.000014    0.000040    0.000000    0.000000    0.000000
    1.700000    0.001111    0.000074    0.000214    0.000000    0.000000    0.000000
    1.800000    0.003849    0.004089    0.002337    0.000000    0.000000    0.000000
    1.900000    0.024284    0.025017    0.096164    0.000000    0.000000    0.000000
    2.000000    0.026626    0.034540    0.041719    0.000000    0.000000    0.000000
    2.100000    0.064844    0.061870    0.064693    0.000000    0.000000    0.000000
    2.200000    0.234941    0.199317    0.104043    0.000000    0.000000    0.000000
    2.300000    0.343395    0.294946    0.131390    0.000000    0.000000    0.000000
    2.400000    0.624551    0.462667    0.199513    0.000000    0.000000    0.000000
    2.500000    2.058948    0.901780    0.410582    0.000000    0.000000    0.000000
    2.600000    4.197248    2.715761    0.745430    0.000000    0.000000    0.000000
    2.700000    2.327770    2.283274    1.203511    0.000000    0.000000    0.000000
    2.800000    2.999318    3.118686    1.422847    0.000000    0.000000    0.000000
    2.900000    3.706543    4.860829    1.676752    0.000000    0.000000    0.000000
    3.000000    5.347493    5.500302    2.061926    0.000000    0.000000    0.000000
    3.100000    7.086166    5.420548    2.195764    0.000000    0.000000    0.000000
    3.200000    8.294420    6.865779    2.797584    0.000000    0.000000    0.000000
    3.300000    8.839961    8.390724    3.295317    0.000000    0.000000    0.000000
    3.400000   11.517188    8.258675    4.458411    0.000000    0.000000    0.000000
    3.500000   11.227130    9.805554    6.354064    0.000000    0.000000    0.000000
    3.600000    9.884880    9.303018    7.818148    0.000000    0.000000    0.000000
    3.700000    8.643850    7.679422    7.873738    0.000000    0.000000    0.000000
    3.800000    8.199044    6.403131    9.217353    0.000000    0.000000    0.000000
    3.900000    8.257932    6.598175   10.761427    0.000000    0.000000    0.000000
    4.000000    8.525701    5.711526   10.985864    0.000000    0.000000    0.000000
    4.100000    8.292735    7.413746   11.642601    0.000000    0.000000    0.000000
    4.200000    7.277490    5.985821   10.249415    0.000000    0.000000    0.000000
    4.300000    8.056909    6.309436   11.167217    0.000000    0.000000    0.000000
    4.400000    8.861994    7.724569   12.173269    0.000000    0.000000    0.000000
    4.500000    9.887164    7.924468   11.916177    0.000000    0.000000    0.000000
    4.600000   10.018923    8.454383   10.843446    0.000000    0.000000    0.000000
    4.700000    9.701409    9.581226    8.777717    0.000000    0.000000    0.000000
    4.800000    9.027691    9.659485    9.811194    0.000000    0.000000    0.000000
    4.900000    8.308300    8.329027    8.741096    0.000000    0.000000    0.000000
    5.000000    7.139949    7.076222    8.415384    0.000000    0.000000    0.000000
    5.100000    6.917364    7.152719    8.767840    0.000000    0.000000    0.000000
    5.200000    7.452660    6.577954    8.534570    0.000000    0.000000    0.000000
    5.300000    6.540171    6.381275    8.822107    0.000000    0.000000    0.000000
    5.400000    6.230135    5.821755    7.639981    0.000000    0.000000    0.000000
    5.500000    5.812293    6.577255    7.295039    0.000000    0.000000    0.000000
    5.600000    5.279251    5.423559    6.899414    0.000000    0.000000    0.000000
    5.700000    5.041556    5.031117    5.927481    0.000000    0.000000    0.000000
    5.800000    4.672327    4.555585    6.048445    0.000000    0.000000    0.000000
    5.900000    4.425914    4.107380    6.241305    0.000000    0.000000    0.000000
    6.000000    4.132281    3.833646    6.274142    0.000000    0.000000    0.000000
    6.100000    4.061909    3.640730    6.974207    0.000000    0.000000    0.000000
    6.200000    3.723013    3.356183    6.956459    0.000000    0.000000    0.000000
    6.300000    3.713171    3.968608    7.697160    0.000000    0.000000    0.000000
    6.400000    4.453673    3.565457    8.335994    0.000000    0.000000    0.000000
    6.500000    3.755536    3.378291    9.284194    0.000000    0.000000    0.000000
    6.600000    3.725888    3.621306    8.626845    0.000000    0.000000    0.000000
    6.700000    3.830836    3.275679    8.139819    0.000000    0.000000    0.000000
    6.800000    3.820741    3.647241    7.071877    0.000000    0.000000    0.000000
    6.900000    3.121954    3.334288    5.543436    0.000000    0.000000    0.000000
    7.000000    3.148712    3.066369    4.603080    0.000000    0.000000    0.000000
    7.100000    2.936063    2.598130    4.006843    0.000000    0.000000    0.000000
    7.200000    2.659278    2.530187    4.616302    0.000000    0.000000    0.000000
    7.300000    2.549187    2.332537    4.387411    0.000000    0.000000    0.000000
    7.400000    2.545406    2.373727    4.233889    0.000000    0.000000    0.000000
    7.500000    2.708125    2.385466    4.655908    0.000000    0.000000    0.000000
    7.600000    2.479298    2.361929    4.348349    0.000000    0.000000    0.000000
    7.700000    2.489247    2.383807    4.322474    0.000000    0.000000    0.000000
    7.800000    2.444528    2.595409    4.837539    0.000000    0.000000    0.000000
    7.900000    2.598433    2.726404    3.996030    0.000000    0.000000    0.000000
    8.000000    2.627443    2.841285    3.636214    0.000000    0.000000    0.000000
    8.100000    2.609018    2.785178    3.416292    0.000000    0.000000    0.000000
    8.200000    2.691842    2.859987    3.372871    0.000000    0.000000    0.000000
    8.300000    2.859875    3.136040    3.328590    0.000000    0.000000    0.000000
    8.400000    2.999466    3.270095    3.400913    0.000000    0.000000    0.000000
    8.500000    3.084943    3.252203    3.176188    0.000000    0.000000    0.000000
    8.600000    3.402342    3.598589    3.390002    0.000000    0.000000    0.000000
    8.700000    3.321967    3.250331    3.295059    0.000000    0.000000    0.000000
    8.800000    3.290748    3.270397    3.181250    0.000000    0.000000    0.000000
    8.900000    3.321716    3.233529    3.214834    0.000000    0.000000    0.000000
    9.000000    3.300395    3.173318    3.369511    0.000000    0.000000    0.000000
    9.100000    3.187811    3.357785    3.292916    0.000000    0.000000    0.000000
    9.200000    3.125264    3.202783    2.955482    0.000000    0.000000    0.000000
    9.300000    3.130995    3.236240    2.923060    0.000000    0.000000    0.000000
    9.400000    3.117893    3.222437    2.801493    0.000000    0.000000    0.000000
    9.500000    3.092340    3.230041    2.900132    0.000000    0.000000    0.000000
    9.600000    3.058485    3.332138    2.866546    0.000000    0.000000    0.000000
    9.700000    3.150374    3.339205    2.815537    0.000000    0.000000    0.000000
    9.800000    3.187073    3.184725    2.736965    0.000000    0.000000    0.000000
    9.900000    2.979490    3.152157    2.510970    0.000000    0.000000    0.000000
   10.000000    2.921230    3.022925    2.416882    0.000000    0.000000    0.000000
   10.100000    2.760493    2.790601    2.565674    0.000000    0.000000    0.000000
   10.200000    2.916597    3.018513    2.433513    0.000000    0.000000    0.000000
   10.300000    3.045589    3.197842    2.454699    0.000000    0.000000    0.000000
   10.400000    3.206505    2.974217    2.341175    0.000000    0.000000    0.000000
   10.500000    2.875146    2.680066    2.433274    0.000000    0.000000    0.000000
   10.600000    2.802153    2.657786    2.435523    0.000000    0.000000    0.000000
   10.700000    2.533811    2.446309    2.454076    0.000000    0.000000    0.000000
   10.800000    2.465487    2.466415    2.313693    0.000000    0.000000    0.000000
   10.900000    2.370346    2.571128    2.319679    0.000000    0.000000    0.000000
   11.000000    2.208832    2.530109    2.219706    0.000000    0.000000    0.000000
   11.100000    2.231865    2.349196    2.166059    0.000000    0.000000    0.000000
   11.200000    2.148375    2.325981    2.185517    0.000000    0.000000    0.000000
   11.300000    2.151466    2.281067    2.041796    0.000000    0.000000    0.000000
   11.400000    2.200950    2.397855    1.932080    0.000000    0.000000    0.000000
   11.500000    2.253312    2.345821    1.939965    0.000000    0.000000    0.000000
   12.000000    2.112329    2.119754    1.839747    0.000000    0.000000    0.000000
   12.500000    1.920700    1.939211    1.729649    0.000000    0.000000    0.000000
   13.000000    1.839119    1.835314    1.540321    0.000000    0.000000    0.000000
   13.500000    1.659449    1.615414    1.498591    0.000000    0.000000    0.000000
   14.000000    1.556886    1.540448    1.364165    0.000000    0.000000    0.000000
   14.500000    1.426360    1.433007    1.295456    0.000000    0.000000    0.000000
   15.000000    1.455184    1.469005    1.267400    0.000000    0.000000    0.000000
   15.500000    1.386557    1.400245    1.232123    0.000000    0.000000    0.000000
   16.000000    1.263694    1.278798    1.146388    0.000000    0.000000    0.000000
   16.500000    1.163659    1.170170    1.028236    0.000000    0.000000    0.000000
   17.000000    1.059842    1.135800    0.943679    0.000000    0.000000    0.000000
   17.500000    1.014487    1.089861    0.858950    0.000000    0.000000    0.000000
   18.000000    1.135686    1.089408    0.771276    0.000000    0.000000    0.000000
   18.500000    1.000974    1.051363    0.732791    0.000000    0.000000    0.000000
   19.000000    0.878308    0.900520    0.673564    0.000000    0.000000    0.000000
   19.500000    0.779844    0.809597    0.640817    0.000000    0.000000    0.000000
   20.000000    0.778041    0.730616    0.691899    0.000000    0.000000    0.000000
   20.500000    0.699669    0.724169    0.643550    0.000000    0.000000    0.000000
   21.000000    0.689062    0.699265    0.564124    0.000000    0.000000    0.000000
   21.500000    0.654256    0.659027    0.520273    0.000000    0.000000    0.000000
   22.000000    0.628757    0.665300    0.496333    0.000000    0.000000    0.000000
   22.500000    0.604037    0.633349    0.475740    0.000000    0.000000    0.000000
   23.000000    0.580044    0.580103    0.464981    0.000000    0.000000    0.000000
```

Every transition under 30 eV was moved up by the 0.641 eV that brings the gap to HSE06's, with its dipole kept, and ε₁ was found again. That takes the mean static permittivity from 6.70 to 6.06, with principal values from 5.81 to 6.25.

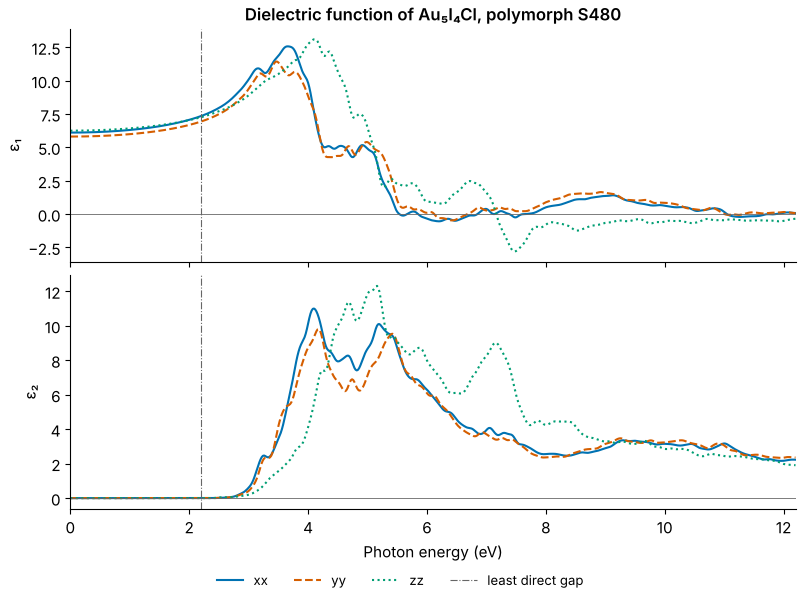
The real (top) and imaginary (bottom) diagonal parts of the dielectric tensor from independent transitions in r²SCAN+rVV10, moved up by 0.64 eV to HSE06's gap, smoothed by 0.05 eV.

The table gives the tensor that results, in the axes above, each value as a mean over 0.02 eV. The complex index is n + ik = √ε, the absorption coefficient is α = 4πk/λ, and the reflectance face on is |(√ε − 1)/(√ε + 1)|². In the table n, k and α are those of the mean of the tensor's diagonal, and R is the mean over its three principal polarisations.

| Energy (eV) | ε₁ xx | ε₁ yy | ε₁ zz | ε₂ xx | ε₂ yy | ε₂ zz | n | k | α (1/µm) | R (%) |
| --- | --- | --- | --- | --- | --- | --- | --- | --- | --- | --- |
| 0.0 | 6.11 | 5.81 | 6.25 | 0.00 | 0.00 | 0.00 | 2.461 | 0.000 | 0.00 | 17.8 |
| 0.5 | 6.16 | 5.85 | 6.29 | 0.00 | 0.00 | 0.00 | 2.470 | 0.000 | 0.00 | 17.9 |
| 1.0 | 6.31 | 5.99 | 6.42 | 0.00 | 0.00 | 0.00 | 2.498 | 0.000 | 0.00 | 18.3 |
| 1.3 | 6.45 | 6.13 | 6.55 | 0.00 | 0.00 | 0.00 | 2.525 | 0.000 | 0.00 | 18.7 |
| 1.4 | 6.52 | 6.18 | 6.60 | 0.00 | 0.00 | 0.00 | 2.536 | 0.000 | 0.00 | 18.9 |
| 1.5 | 6.58 | 6.24 | 6.66 | 0.00 | 0.00 | 0.00 | 2.549 | 0.000 | 0.00 | 19.0 |
| 1.6 | 6.66 | 6.31 | 6.72 | 0.00 | 0.00 | 0.00 | 2.562 | 0.000 | 0.00 | 19.2 |
| 1.7 | 6.75 | 6.39 | 6.79 | 0.00 | 0.00 | 0.00 | 2.577 | 0.000 | 0.00 | 19.4 |
| 1.8 | 6.84 | 6.48 | 6.86 | 0.00 | 0.00 | 0.00 | 2.594 | 0.000 | 0.00 | 19.7 |
| 1.9 | 6.95 | 6.57 | 6.95 | 0.00 | 0.00 | 0.00 | 2.612 | 0.000 | 0.00 | 19.9 |
| 2.0 | 7.06 | 6.68 | 7.04 | 0.00 | 0.00 | 0.00 | 2.632 | 0.000 | 0.00 | 20.2 |
| 2.1 | 7.20 | 6.80 | 7.14 | 0.00 | 0.00 | 0.00 | 2.655 | 0.000 | 0.00 | 20.5 |
| 2.2 | 7.35 | 6.94 | 7.26 | 0.00 | 0.00 | 0.00 | 2.680 | 0.000 | 0.00 | 20.8 |
| 2.3 | 7.52 | 7.09 | 7.39 | 0.00 | 0.00 | 0.00 | 2.708 | 0.000 | 0.00 | 21.2 |
| 2.4 | 7.72 | 7.28 | 7.54 | 0.00 | 0.00 | 0.00 | 2.741 | 0.000 | 0.01 | 21.7 |
| 2.5 | 7.96 | 7.49 | 7.73 | 0.02 | 0.01 | 0.04 | 2.780 | 0.004 | 0.11 | 22.2 |
| 2.6 | 8.22 | 7.73 | 7.87 | 0.02 | 0.02 | 0.04 | 2.818 | 0.005 | 0.13 | 22.7 |
| 2.7 | 8.58 | 8.03 | 8.09 | 0.05 | 0.05 | 0.08 | 2.869 | 0.011 | 0.29 | 23.3 |
| 2.8 | 9.02 | 8.43 | 8.31 | 0.12 | 0.08 | 0.09 | 2.930 | 0.016 | 0.46 | 24.1 |
| 2.9 | 9.45 | 8.80 | 8.58 | 0.27 | 0.25 | 0.15 | 2.990 | 0.037 | 1.10 | 24.9 |
| 3.0 | 10.01 | 9.37 | 8.88 | 0.68 | 0.36 | 0.21 | 3.070 | 0.068 | 2.06 | 25.9 |
| 3.1 | 10.90 | 9.94 | 9.28 | 1.04 | 0.83 | 0.35 | 3.171 | 0.117 | 3.67 | 27.1 |
| 3.2 | 11.05 | 10.83 | 9.68 | 1.93 | 1.89 | 0.53 | 3.251 | 0.223 | 7.24 | 28.2 |
| 3.3 | 10.47 | 10.09 | 10.10 | 2.12 | 2.32 | 0.87 | 3.209 | 0.275 | 9.21 | 27.9 |
| 3.4 | 11.34 | 11.07 | 10.20 | 2.46 | 2.24 | 1.27 | 3.311 | 0.301 | 10.37 | 29.1 |
| 3.5 | 11.78 | 11.44 | 10.38 | 3.25 | 4.26 | 1.42 | 3.375 | 0.441 | 15.64 | 30.2 |
| 3.6 | 12.75 | 10.75 | 10.81 | 4.24 | 5.27 | 1.79 | 3.426 | 0.550 | 20.05 | 31.2 |
| 3.7 | 12.52 | 10.17 | 11.10 | 5.88 | 5.21 | 2.20 | 3.418 | 0.648 | 24.30 | 31.6 |
| 3.8 | 12.18 | 10.49 | 11.54 | 8.31 | 6.59 | 3.56 | 3.490 | 0.881 | 33.94 | 33.5 |
| 3.9 | 10.50 | 9.78 | 12.03 | 9.33 | 7.51 | 3.06 | 3.421 | 0.969 | 38.31 | 33.8 |
| 4.0 | 10.51 | 8.75 | 12.92 | 10.14 | 9.04 | 4.26 | 3.464 | 1.128 | 45.71 | 35.3 |
| 4.1 | 7.75 | 7.75 | 13.38 | 10.88 | 8.94 | 5.26 | 3.345 | 1.250 | 51.93 | 35.6 |
| 4.2 | 5.76 | 5.32 | 13.43 | 10.41 | 10.14 | 7.49 | 3.208 | 1.457 | 62.03 | 36.7 |
| 4.3 | 4.96 | 3.83 | 11.71 | 8.37 | 7.89 | 6.82 | 2.926 | 1.314 | 57.28 | 33.1 |
| 4.4 | 4.88 | 3.94 | 12.21 | 8.87 | 7.66 | 10.01 | 3.025 | 1.463 | 65.23 | 34.6 |
| 4.5 | 5.08 | 4.22 | 10.73 | 7.63 | 6.82 | 9.81 | 2.929 | 1.380 | 62.95 | 32.5 |
| 4.6 | 5.07 | 4.24 | 10.20 | 7.87 | 5.97 | 10.26 | 2.901 | 1.385 | 64.56 | 32.0 |
| 4.7 | 4.59 | 5.58 | 7.90 | 8.45 | 6.89 | 11.87 | 2.908 | 1.560 | 74.29 | 34.0 |
| 4.8 | 4.57 | 3.98 | 7.29 | 7.25 | 6.48 | 9.95 | 2.718 | 1.452 | 70.65 | 31.5 |
| 4.9 | 5.58 | 5.17 | 7.71 | 7.67 | 6.16 | 10.91 | 2.868 | 1.438 | 71.43 | 32.2 |
| 5.0 | 4.97 | 5.66 | 6.81 | 8.67 | 7.04 | 12.16 | 2.896 | 1.604 | 81.30 | 34.4 |
| 5.1 | 4.90 | 5.10 | 5.00 | 9.10 | 7.97 | 11.78 | 2.814 | 1.709 | 88.32 | 35.4 |
| 5.2 | 2.77 | 4.76 | 1.97 | 10.21 | 8.23 | 12.56 | 2.644 | 1.954 | 103.00 | 38.1 |
| 5.3 | 2.21 | 3.97 | 1.90 | 9.65 | 9.03 | 9.73 | 2.504 | 1.891 | 101.59 | 37.0 |
| 5.4 | 1.77 | 2.99 | 3.29 | 9.48 | 9.93 | 9.77 | 2.527 | 1.924 | 105.33 | 37.5 |
| 5.5 | -0.10 | 0.84 | 2.15 | 8.34 | 9.06 | 8.97 | 2.215 | 1.985 | 110.63 | 38.2 |
| 5.6 | -0.41 | 0.33 | 1.82 | 7.51 | 7.66 | 8.67 | 2.067 | 1.922 | 109.08 | 37.2 |
| 5.7 | 0.01 | 0.78 | 2.06 | 6.88 | 7.39 | 8.14 | 2.059 | 1.814 | 104.79 | 35.2 |
| 5.8 | 0.42 | 0.28 | 2.35 | 6.79 | 6.49 | 8.81 | 2.055 | 1.791 | 105.29 | 34.8 |
| 5.9 | -0.33 | 0.27 | 1.63 | 6.63 | 6.72 | 8.97 | 1.997 | 1.862 | 111.32 | 36.1 |
| 6.0 | -0.27 | -0.07 | 0.81 | 6.36 | 6.17 | 7.80 | 1.862 | 1.820 | 110.66 | 35.4 |
| 6.1 | -0.38 | 0.66 | 0.77 | 5.75 | 5.84 | 7.43 | 1.831 | 1.732 | 107.06 | 33.6 |
| 6.2 | -0.42 | -0.24 | 0.90 | 5.39 | 5.47 | 7.06 | 1.740 | 1.716 | 107.84 | 33.7 |
| 6.3 | -0.32 | -0.23 | 0.68 | 4.95 | 5.15 | 6.44 | 1.667 | 1.653 | 105.58 | 32.5 |
| 6.4 | -0.30 | -0.44 | 1.43 | 5.35 | 4.76 | 6.04 | 1.676 | 1.606 | 104.18 | 31.8 |
| 6.5 | -0.57 | -0.40 | 1.75 | 4.52 | 4.28 | 6.20 | 1.623 | 1.540 | 101.48 | 31.0 |
| 6.6 | -0.29 | -0.13 | 2.12 | 4.22 | 3.95 | 5.94 | 1.629 | 1.444 | 96.63 | 28.9 |
| 6.7 | -0.08 | 0.06 | 2.55 | 3.96 | 3.75 | 6.52 | 1.682 | 1.409 | 95.70 | 28.0 |
| 6.8 | -0.24 | 0.23 | 2.08 | 3.90 | 3.46 | 7.22 | 1.672 | 1.453 | 100.12 | 28.4 |
| 6.9 | 0.29 | 0.52 | 2.14 | 3.66 | 3.93 | 8.21 | 1.780 | 1.479 | 103.43 | 28.0 |
| 7.0 | 0.60 | 0.24 | 1.58 | 3.82 | 3.70 | 8.17 | 1.746 | 1.497 | 106.24 | 28.2 |
| 7.1 | -0.08 | 0.27 | 1.03 | 3.87 | 3.54 | 8.86 | 1.710 | 1.587 | 114.20 | 30.1 |
| 7.2 | 0.19 | 0.60 | -0.55 | 3.43 | 3.21 | 8.86 | 1.619 | 1.595 | 116.42 | 29.0 |
| 7.3 | 0.02 | 0.23 | -1.49 | 3.85 | 3.49 | 8.11 | 1.542 | 1.670 | 123.59 | 31.5 |
| 7.4 | 0.12 | 0.58 | -2.58 | 3.60 | 3.29 | 7.58 | 1.456 | 1.657 | 124.26 | 31.2 |
| 7.5 | -0.41 | 0.22 | -2.91 | 3.04 | 2.98 | 5.64 | 1.222 | 1.589 | 120.78 | 32.4 |
| 7.6 | 0.08 | 0.19 | -2.44 | 3.13 | 2.87 | 4.91 | 1.222 | 1.489 | 114.70 | 30.3 |
| 7.7 | 0.07 | 0.22 | -1.78 | 2.97 | 2.66 | 4.18 | 1.186 | 1.378 | 107.56 | 28.2 |
| 7.8 | 0.04 | 0.43 | -0.92 | 2.76 | 2.46 | 4.32 | 1.232 | 1.290 | 101.99 | 25.1 |
| 7.9 | 0.29 | 0.59 | -1.14 | 2.57 | 2.35 | 4.50 | 1.236 | 1.271 | 101.73 | 24.2 |
| 8.0 | 0.55 | 0.93 | -0.68 | 2.53 | 2.36 | 4.02 | 1.275 | 1.165 | 94.48 | 21.5 |
| 8.1 | 0.60 | 1.04 | -0.58 | 2.52 | 2.37 | 4.34 | 1.313 | 1.172 | 96.18 | 21.3 |
| 8.2 | 0.67 | 1.14 | -0.73 | 2.56 | 2.45 | 4.43 | 1.329 | 1.184 | 98.40 | 21.6 |
| 8.3 | 0.79 | 1.28 | -0.77 | 2.46 | 2.35 | 4.84 | 1.356 | 1.186 | 99.79 | 21.3 |
| 8.4 | 0.94 | 1.51 | -0.80 | 2.45 | 2.53 | 4.50 | 1.370 | 1.152 | 98.10 | 21.0 |
| 8.5 | 1.10 | 1.53 | -1.28 | 2.56 | 2.64 | 4.10 | 1.338 | 1.158 | 99.77 | 22.1 |
| 8.6 | 1.16 | 1.58 | -1.15 | 2.72 | 2.70 | 3.71 | 1.346 | 1.131 | 98.62 | 22.0 |
| 8.7 | 1.17 | 1.49 | -1.01 | 2.62 | 2.85 | 3.57 | 1.343 | 1.121 | 98.87 | 21.7 |
| 8.8 | 1.27 | 1.53 | -0.88 | 2.73 | 2.91 | 3.57 | 1.374 | 1.118 | 99.68 | 21.5 |
| 8.9 | 1.34 | 1.73 | -0.76 | 2.76 | 2.88 | 3.39 | 1.392 | 1.081 | 97.47 | 20.9 |
| 9.0 | 1.38 | 1.58 | -0.58 | 2.87 | 3.11 | 3.22 | 1.408 | 1.090 | 99.42 | 20.9 |
| 9.1 | 1.42 | 1.53 | -0.64 | 2.94 | 3.21 | 3.22 | 1.411 | 1.106 | 102.05 | 21.4 |
| 9.2 | 1.32 | 1.45 | -0.46 | 3.24 | 3.45 | 3.19 | 1.441 | 1.143 | 106.54 | 22.0 |
| 9.3 | 1.11 | 1.09 | -0.53 | 3.44 | 3.56 | 3.25 | 1.418 | 1.206 | 113.64 | 23.3 |
| 9.4 | 0.97 | 1.12 | -0.56 | 3.27 | 3.27 | 3.15 | 1.375 | 1.176 | 112.00 | 22.7 |
| 9.5 | 0.85 | 1.01 | -0.37 | 3.37 | 3.27 | 3.11 | 1.376 | 1.182 | 113.77 | 22.6 |
| 9.6 | 0.82 | 1.03 | -0.32 | 3.24 | 3.17 | 3.22 | 1.371 | 1.171 | 113.89 | 22.2 |
| 9.7 | 0.73 | 1.09 | -0.57 | 3.36 | 3.30 | 3.34 | 1.373 | 1.213 | 119.23 | 23.4 |
| 9.8 | 0.64 | 0.77 | -0.64 | 3.17 | 3.43 | 2.97 | 1.315 | 1.213 | 120.53 | 23.9 |
| 9.9 | 0.71 | 0.94 | -0.56 | 3.12 | 3.19 | 3.06 | 1.324 | 1.180 | 118.38 | 22.9 |
| 10.0 | 0.57 | 0.80 | -0.60 | 3.15 | 3.18 | 2.80 | 1.287 | 1.183 | 119.89 | 23.3 |
| 10.1 | 0.55 | 0.77 | -0.48 | 3.17 | 3.31 | 2.93 | 1.309 | 1.197 | 122.50 | 23.3 |
| 10.2 | 0.51 | 0.73 | -0.49 | 3.05 | 3.32 | 2.72 | 1.284 | 1.181 | 122.06 | 23.1 |
| 10.3 | 0.59 | 0.58 | -0.58 | 3.02 | 3.40 | 2.87 | 1.285 | 1.206 | 125.88 | 23.7 |
| 10.4 | 0.54 | 0.43 | -0.64 | 3.09 | 3.19 | 2.82 | 1.254 | 1.208 | 127.36 | 24.0 |
| 10.5 | 0.23 | 0.38 | -0.66 | 3.13 | 3.12 | 2.52 | 1.205 | 1.213 | 129.05 | 24.7 |
| 10.6 | 0.31 | 0.30 | -0.54 | 2.87 | 3.13 | 2.41 | 1.189 | 1.180 | 126.74 | 23.8 |
| 10.7 | 0.27 | 0.30 | -0.30 | 2.82 | 2.86 | 2.45 | 1.184 | 1.144 | 124.09 | 22.4 |
| 10.8 | 0.45 | 0.57 | -0.47 | 2.87 | 3.10 | 2.65 | 1.237 | 1.162 | 127.21 | 22.8 |
| 10.9 | 0.37 | 0.24 | -0.50 | 3.02 | 3.24 | 2.46 | 1.213 | 1.198 | 132.37 | 24.0 |
| 11.0 | 0.18 | 0.01 | -0.59 | 3.25 | 3.08 | 2.39 | 1.178 | 1.234 | 137.57 | 25.5 |
| 11.1 | -0.15 | -0.08 | -0.38 | 2.99 | 2.74 | 2.42 | 1.124 | 1.209 | 136.06 | 24.9 |
| 11.2 | -0.19 | -0.07 | -0.47 | 2.78 | 2.82 | 2.41 | 1.104 | 1.210 | 137.34 | 25.2 |
| 11.3 | -0.18 | -0.05 | -0.45 | 2.62 | 2.52 | 2.45 | 1.075 | 1.176 | 134.66 | 24.5 |
| 11.4 | -0.18 | 0.12 | -0.48 | 2.53 | 2.50 | 2.33 | 1.067 | 1.149 | 132.81 | 23.9 |
| 11.5 | -0.20 | 0.15 | -0.48 | 2.38 | 2.50 | 2.23 | 1.049 | 1.130 | 131.72 | 23.7 |
| 11.6 | -0.16 | 0.07 | -0.48 | 2.30 | 2.50 | 2.25 | 1.042 | 1.130 | 132.85 | 23.7 |
| 11.7 | 0.01 | 0.07 | -0.50 | 2.23 | 2.37 | 2.24 | 1.036 | 1.102 | 130.64 | 22.9 |
| 11.8 | -0.06 | 0.09 | -0.47 | 2.24 | 2.38 | 2.17 | 1.031 | 1.099 | 131.48 | 22.9 |
| 11.9 | 0.04 | 0.11 | -0.55 | 2.19 | 2.37 | 2.13 | 1.024 | 1.087 | 131.16 | 22.8 |
| 12.0 | 0.12 | 0.18 | -0.53 | 2.13 | 2.31 | 1.96 | 1.014 | 1.052 | 127.94 | 22.0 |
| 12.1 | 0.13 | 0.07 | -0.42 | 2.20 | 2.40 | 1.93 | 1.025 | 1.061 | 130.10 | 22.0 |
| 12.2 | 0.06 | 0.08 | -0.32 | 2.21 | 2.34 | 1.90 | 1.022 | 1.052 | 130.07 | 21.6 |
| 12.5 | -0.04 | -0.01 | -0.41 | 2.14 | 2.22 | 1.94 | 0.988 | 1.062 | 134.52 | 22.4 |
| 13.0 | -0.10 | -0.01 | -0.36 | 1.88 | 1.95 | 1.78 | 0.928 | 1.009 | 132.92 | 21.8 |
| 13.5 | -0.03 | -0.06 | -0.31 | 1.83 | 1.88 | 1.59 | 0.905 | 0.975 | 133.48 | 21.2 |
| 14.0 | -0.02 | -0.05 | -0.22 | 1.68 | 1.71 | 1.50 | 0.876 | 0.930 | 132.00 | 20.2 |
| 14.5 | 0.01 | 0.08 | -0.22 | 1.57 | 1.53 | 1.39 | 0.854 | 0.878 | 129.02 | 19.0 |
| 15.0 | 0.00 | 0.03 | -0.13 | 1.42 | 1.48 | 1.27 | 0.825 | 0.843 | 128.23 | 18.5 |
| 15.5 | 0.09 | 0.18 | -0.08 | 1.43 | 1.42 | 1.29 | 0.850 | 0.812 | 127.63 | 16.9 |
| 16.0 | 0.04 | 0.10 | -0.09 | 1.35 | 1.43 | 1.19 | 0.819 | 0.808 | 131.11 | 17.5 |
| 16.5 | 0.04 | 0.05 | -0.10 | 1.28 | 1.29 | 1.20 | 0.792 | 0.794 | 132.84 | 17.6 |
| 17.0 | 0.01 | 0.08 | -0.15 | 1.16 | 1.20 | 1.06 | 0.749 | 0.761 | 131.19 | 17.9 |
| 17.5 | 0.08 | 0.12 | -0.11 | 1.09 | 1.15 | 0.97 | 0.742 | 0.721 | 127.92 | 16.8 |
| 18.0 | 0.11 | 0.10 | -0.09 | 1.04 | 1.12 | 0.89 | 0.728 | 0.698 | 127.41 | 16.5 |
| 18.5 | 0.19 | 0.11 | -0.04 | 1.08 | 1.11 | 0.79 | 0.735 | 0.675 | 126.56 | 15.7 |
| 19.0 | 0.05 | 0.07 | 0.02 | 1.05 | 1.04 | 0.74 | 0.704 | 0.670 | 129.11 | 16.2 |
| 19.5 | 0.00 | 0.01 | 0.07 | 0.92 | 0.93 | 0.68 | 0.660 | 0.639 | 126.24 | 16.6 |
| 20.0 | 0.05 | 0.04 | 0.12 | 0.82 | 0.80 | 0.68 | 0.649 | 0.592 | 120.00 | 15.4 |
| 20.5 | 0.12 | 0.09 | 0.15 | 0.77 | 0.77 | 0.70 | 0.661 | 0.563 | 116.96 | 14.0 |
| 21.0 | 0.13 | 0.17 | 0.11 | 0.71 | 0.72 | 0.68 | 0.654 | 0.536 | 114.15 | 13.5 |
| 21.5 | 0.15 | 0.18 | 0.13 | 0.71 | 0.71 | 0.58 | 0.648 | 0.515 | 112.16 | 13.1 |
| 22.0 | 0.18 | 0.19 | 0.18 | 0.67 | 0.69 | 0.53 | 0.647 | 0.487 | 108.52 | 12.3 |
| 22.5 | 0.18 | 0.20 | 0.20 | 0.65 | 0.66 | 0.51 | 0.645 | 0.473 | 107.88 | 12.0 |
| 23.0 | 0.17 | 0.20 | 0.20 | 0.61 | 0.62 | 0.50 | 0.631 | 0.457 | 106.49 | 12.0 |
| 23.5 | 0.18 | 0.18 | 0.23 | 0.60 | 0.60 | 0.45 | 0.626 | 0.440 | 104.82 | 11.7 |
| 24.0 | 0.19 | 0.19 | 0.24 | 0.54 | 0.58 | 0.45 | 0.621 | 0.423 | 102.91 | 11.5 |

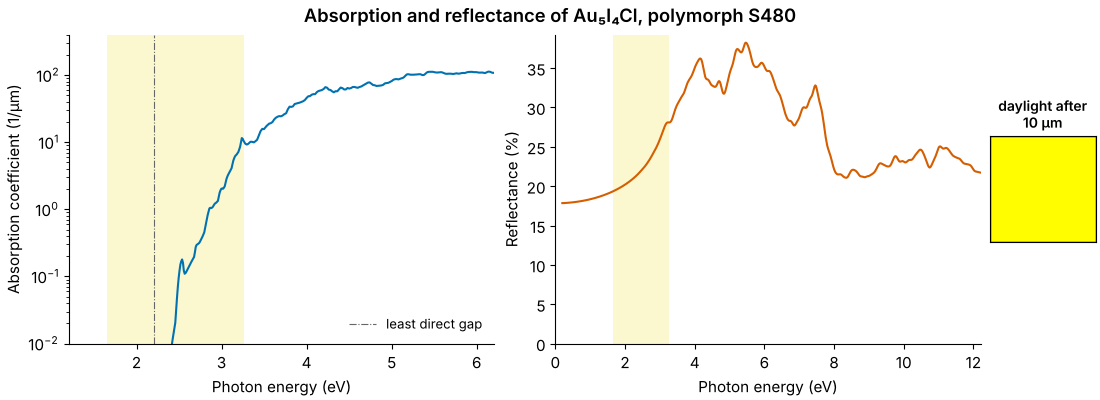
The absorption coefficient of the mean permittivity (left), and the reflectance face on as a mean over polarisations, smoothed by 0.05 eV (middle), moved up by 0.64 eV to HSE06's gap. Yellow marks the visible range. The square is the colour of daylight after 10 µm of the crystal, with no loss to reflection.

Daylight that has passed 10 µm of the crystal has the CIELAB coordinates L* 97, a* -19, b* 95, which is yellow. With no shift it has L* 29, a* 57, b* 49, which is dark red. Daylight and the eye are the CIE's standards, D65 and the observer of 1931.

These are the most prominent peaks of the mean ε₂ between bands below 12 eV, after smoothing by 0.1 eV. The shares are those of the transitions within 0.25 eV of each, by the shells on which they start and end.

| Energy (eV) | ε₂ | Largest shares |
| --- | --- | --- |
| 5.18 | 9.84 | Au d → I p 17%, Au d → Au s 13% and Au d → Au p 12% |

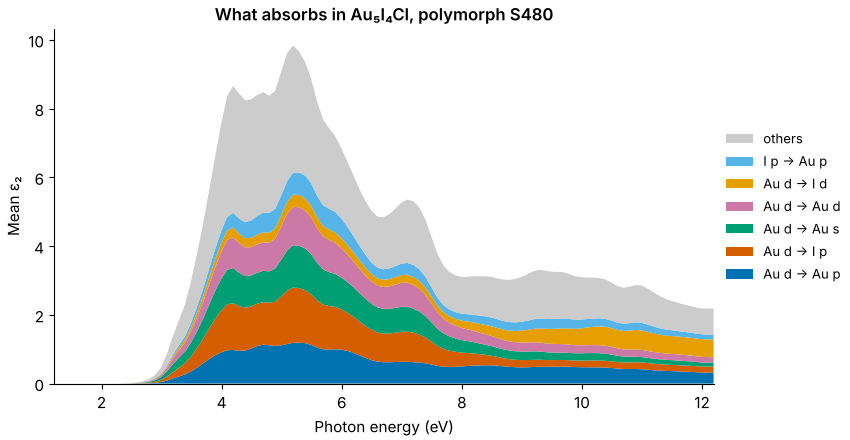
The mean ε₂, moved up by 0.64 eV to HSE06's gap, smoothed by 0.1 eV and split by the shells on which its transitions start and end. The shares are those at the coarser mesh's points, by the states' weights in the atoms' spheres.

#### Energy loss and films

A fast electron loses energy in proportion to −Im(1/ε), which peaks at a plasmon, where ε₁ passes through zero. A peak at which ε₁ stays far from zero comes from transitions between bands, and the main plasmon can lie above the range shown. Local fields, which are left out, move such peaks, and transitions above 30 eV count here only by their static part. The curve is highest near the end of its range, and isn't reliable there, since local fields can damp such a rise strongly and the calculated bands are running out.

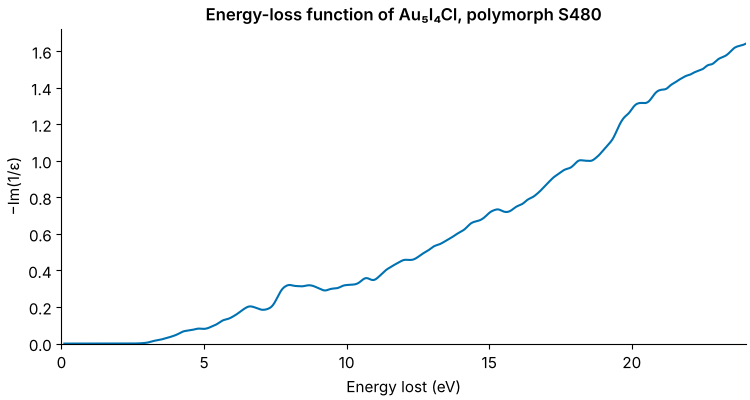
The loss function of the mean permittivity, as fast electrons would see it at small angles, moved up by 0.64 eV to HSE06's gap, smoothed by 0.1 eV.

A free-standing film of thickness d passes the share |(1 − r²) e^(iδ) / (1 − r² e^(2iδ))|² of the light, with r = (√ε − 1)/(√ε + 1) and δ = 2π √ε d/λ. The table gives it in %, for the mean permittivity.

| Wavelength (nm) | 50 nm | 200 nm | 1000 nm |
| --- | --- | --- | --- |
| 193 | 0.5 | 0.0 | 0.0 |
| 248 | 1.0 | 0.0 | 0.0 |
| 355 | 30.3 | 2.2 | 0.0 |
| 405 | 48.2 | 37.9 | 2.8 |
| 486 | 41.4 | 49.4 | 36.7 |
| 589 | 44.1 | 69.7 | 99.6 |
| 656 | 47.2 | 46.7 | 97.9 |
| 1064 | 66.2 | 96.7 | 60.3 |
| 1550 | 79.9 | 53.1 | 71.8 |
| 2500 | 91.0 | 51.2 | 99.4 |

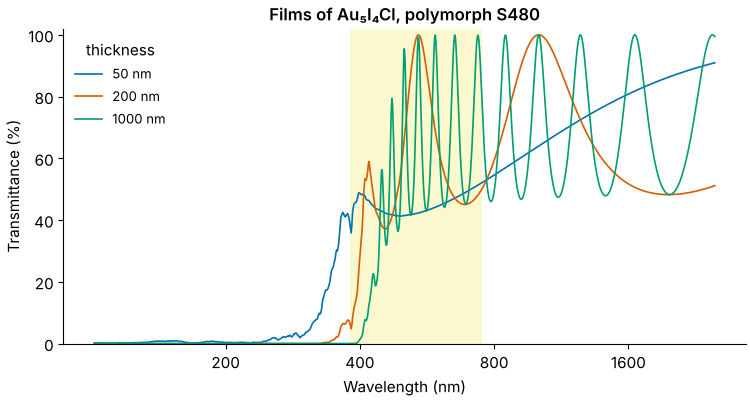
The transmittance of free-standing films of fine grains, with their interference fringes, moved up by 0.64 eV to HSE06's gap. Yellow marks the visible range.

#### Refractive index

Under the gap the principal indices are the roots of the tensor's eigenvalues, and the birefringence is the greatest less the least. The lattice's part, which lowers the index in the infrared, is left out.

| Wavelength (nm) | Least | Middle | Greatest | Mean | Birefringence |
| --- | --- | --- | --- | --- | --- |
| 589 | 2.609 | 2.674 | 2.684 | 2.656 | 0.075 |
| 656 | 2.562 | 2.633 | 2.634 | 2.610 | 0.073 |
| 1064 | 2.462 | 2.526 | 2.547 | 2.511 | 0.085 |
| 1550 | 2.434 | 2.496 | 2.522 | 2.484 | 0.088 |
| 2500 | 2.420 | 2.481 | 2.509 | 2.470 | 0.089 |
| 5000 | 2.413 | 2.474 | 2.503 | 2.463 | 0.090 |

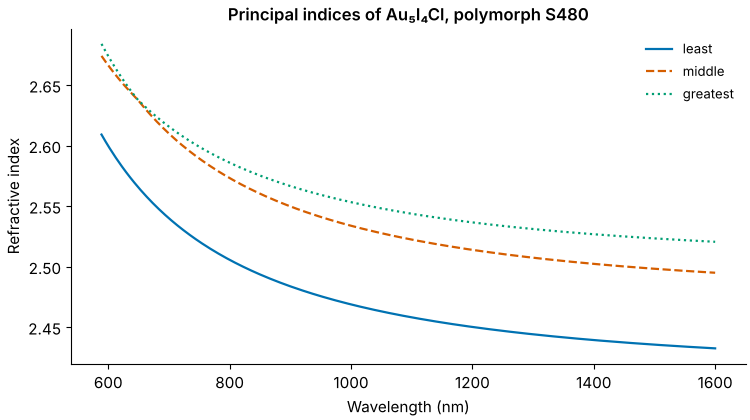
The three principal refractive indices where the crystal doesn't absorb by direct transitions, moved up by 0.64 eV to HSE06's gap. The lattice's part is left out.

Up to 1.65 eV the mean permittivity fits Sellmeier's form n² = 2.7816 + 3.2771 λ²/(λ² − 0.08028), with λ in µm, and misses by 6.7e-05 as a root mean square. From it come the group index, n − λ dn/dλ, and the dispersion of the group velocity, λ³/(2πc²) d²n/dλ². The lattice's part, which turns the dispersion negative in the infrared, is left out.

| Wavelength (nm) | Index | Group index | Dispersion (fs²/mm) |
| --- | --- | --- | --- |
| 1064 | 2.512 | 2.619 | 659 |
| 1550 | 2.484 | 2.532 | 404 |
| 2500 | 2.470 | 2.488 | 236 |

#### Excitons

The gap is indirect, so this is the exciton between the two band edges, and not the one that light makes directly. The band structure's run gave the edges' curvatures along x, y and z, as inverse masses in units of the free electron's: 3.559, 2.152, 0.000 for holes and 1.323, 1.627, 1.953 for electrons. Their means are 1.904 and 1.634, so the reduced mass is μ = 1/(1.904 + 1.634) = 0.283. With the electronic permittivity ε = 6.06, the hydrogen model binds an exciton by 13.606 eV × μ/ε² = 105 meV, at a radius of 0.529 Å × ε/μ = 11.3 Å. The model leaves out the masses' anisotropy, and the lattice's own screening, which would lower the binding. kT at 300 K is 25.9 meV.

#### As a solar absorber

A film of thickness d with a mirror behind it absorbs the share 1 − exp(−2αd) of each energy in the standard spectrum AM1.5G (ASTM G173, 1000 W/m²), which gives its short-circuit current J. Its dark current is taken as the emission of a perfect absorber with its gap of 1.9158 eV, without spin–orbit coupling, at 300 K: J₀ = 2πq (kT)³ (x² + 2x + 2) exp(−x)/(h³c²) = 1.01e-26 mA/cm², with q the electron's charge and x the gap over kT. So a weak edge lowers the current, and isn't allowed to raise the open-circuit voltage, V = kT ln(J/J₀ + 1)/q. The efficiency is the greatest power on the diode's curve, J × V × the fill factor, over the sunlight's. All the sunlight above the gap would give 16.6 mA/cm² and 24.7%, which is Shockley and Queisser's limit. Defects, reflection and transport are left out.

| Thickness (nm) | J (mA/cm²) | Share of the light above the gap (%) | V (V) | Fill factor | Efficiency (%) |
| --- | --- | --- | --- | --- | --- |
| 50 | 1.24 | 7 | 1.553 | 0.916 | 1.8 |
| 100 | 1.76 | 11 | 1.562 | 0.917 | 2.5 |
| 200 | 2.34 | 14 | 1.569 | 0.917 | 3.4 |
| 500 | 3.25 | 20 | 1.578 | 0.917 | 4.7 |
| 1000 | 4.05 | 24 | 1.584 | 0.918 | 5.9 |
| 2000 | 4.91 | 30 | 1.589 | 0.918 | 7.2 |
| 5000 | 6.03 | 36 | 1.594 | 0.918 | 8.8 |

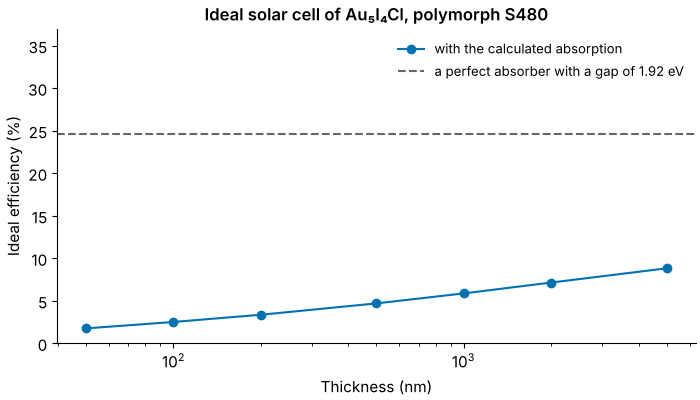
An ideal solar cell's efficiency against the film's thickness, with two passes of the light and a perfect absorber's dark current.

#### Error bars

Each value was found again from the coarser mesh's spectrum, and with the gap raised by its own error bar. Its error bar is the root of the sum of the two changes' squares. That covers the sampling of the Brillouin zone alone. The last column has each value with r²SCAN+rVV10's own gap, and so shows how much it hangs on the functional. Neither covers excitons, local fields or the lattice's motion.

|  | Finer mesh | Coarser mesh | Gap raised by its error bar | ± | With no shift |
| --- | --- | --- | --- | --- | --- |
| Mean electronic permittivity after the shift | 6.059 | 6.071 | 6.057 | 0.013 | 6.698 |
| Least principal permittivity | 5.812 | 5.798 | 5.810 | 0.014 | 6.429 |
| Greatest principal permittivity | 6.254 | 6.279 | 6.252 | 0.025 | 6.886 |
| Mean index at 589 nm | 2.6557 | 2.6566 | 2.6550 | 0.0012 | – |
| Birefringence at 589 nm without local fields | 0.0749 | 0.0854 | 0.0749 | 0.0105 | – |
| Energy at which absorption first reaches 1 per µm (eV) | 2.854 | 2.858 | 2.856 | 0.004 | 2.307 |
| Absorption 0.5 eV above the least direct gap (1/µm) | 0.29 | 0.22 | 0.29 | 0.08 | 0.22 |
| Absorption 1 eV above the least direct gap (1/µm) | 7.63 | 7.60 | 7.69 | 0.06 | 6.00 |
| Ideal solar efficiency of a 500 nm film (%) | 4.70 | 4.51 | 4.69 | 0.19 | 9.36 |
| Ideal solar efficiency of a 2 µm film (%) | 7.15 | 6.96 | 7.13 | 0.19 | 12.67 |
| Solar limit of a perfect absorber with the same gap (%) | 24.67 | 24.67 | 24.62 | 0.05 | 32.93 |
| Reflectance at 589 nm (%) | 20.51 | 20.52 | 20.50 | 0.02 | 24.28 |

The error bar of HSE06's gaps is the 0.0021 eV between its two meshes, and covers the mesh alone.

#### Limits

The least gap is 0.29 eV under the least direct one, and absorption between the two, which needs a phonon, is left out.

The shift rests on HSE06. Another hybrid can give another gap, which the error bars don't cover.

Tetrahedra give too little absorption just above a light band's edge, and that converges slowly with the mesh. So the onset may be too high, and any thin film's efficiency too low, by more than their error bars.

Local fields differ between the axes, so they can change the birefringence by far more than its error bar here. A self-consistent response to a field includes them, and this spectrum doesn't.



Further known sources of error: the limited number of empty bands.

## Carrier masses of Au5I4Cl (S480)

The bands are VASP's, in r²SCAN, with a Hubbard U where the polymorph has one.

The values are those of state S480, which stands for the polymorph.

### The bands

The cell, in Å, is the one relaxed in r²SCAN+rVV10, with 20 atoms. Tensors below are in its Cartesian frame, directions in square brackets are the nearest short multiples of its vectors, within 8°, and k-points are fractions of its reciprocal vectors.

```
    2.9930    -3.0358     0.0000
    2.9930     3.0358     0.0000
    0.0000     0.0000    33.9620
```

The density was found in r²SCAN without spin–orbit coupling, in VASP, with plane waves to 500 eV on a 6×6×2 mesh. rVV10, which serves the forces, is left out.

VASP printed these iterations, with the energy, its change and the residuals:

```
       N       E                     dE             d eps       ncg     rms          rms(c)
DAV:   1    -0.710094758272E+03   -0.71009E+03   -0.75260E+00 10976   0.132E+01    0.897E+00
DAV:   2    -0.709969444441E+03    0.12531E+00   -0.76564E-01 14072   0.986E+00    0.894E+00
DAV:   3    -0.709973271108E+03   -0.38267E-02   -0.12743E-01 13792   0.162E+00    0.703E+00
DAV:   4    -0.709982192947E+03   -0.89218E-02   -0.45463E-02 13544   0.281E+00    0.101E+00
DAV:   5    -0.709971707070E+03    0.10486E-01   -0.18486E-02 12392   0.177E+00    0.417E-01
DAV:   6    -0.709971756178E+03   -0.49108E-04   -0.94044E-03 14744   0.463E-01    0.235E-01
DAV:   7    -0.709971848485E+03   -0.92307E-04   -0.23639E-04  7544   0.156E-01    0.200E-01
DAV:   8    -0.709971802478E+03    0.46007E-04   -0.44437E-05  4624   0.115E-01    0.148E-01
DAV:   9    -0.709971761843E+03    0.40635E-04   -0.13136E-04  5744   0.134E-01    0.722E-02
DAV:  10    -0.709971778866E+03   -0.17023E-04   -0.23929E-04  7000   0.814E-02    0.412E-02
DAV:  11    -0.709971783829E+03   -0.49630E-05   -0.33933E-05  4576   0.608E-02    0.359E-02
DAV:  12    -0.709971785124E+03   -0.12947E-05   -0.17742E-05  4576   0.405E-02
   1 F= -.70997179E+03 E0= -.70997179E+03  d E =-.227632E-20
```

Transport needs the bands' slopes within a few kT of each edge, which a uniform mesh smooths over where a valley is narrow. So the levels were found on a 10×10×2 mesh, and its spacing was then halved, up to three times, wherever a band bends sharply near an edge. That gave 76 distinct k-points, 62 of them on the uniform mesh. 8 valence and 11 conduction bands come within 1.2 eV of the edges, and BoltzTraP2 fitted each by a Fourier series that reaches 125 Å in real space. The density, the levels and the fit took 2440 s on 16 CPUs (AMD EPYC).

These are the levels in eV that VASP returned at those k-points, beginning with the nearest to either edge. V1 is the highest valence level and C1 the lowest conduction level.

| k | V3 | V2 | V1 | C1 | C2 | C3 |
| --- | --- | --- | --- | --- | --- | --- |
| (0, 0.5, 0.5) | 2.6229 | 2.6844 | 2.7906 | 5.1292 | 5.4390 | 5.4522 |
| (0, 0, 0.5) | 3.4246 | 3.6645 | 3.8351 | 5.4554 | 5.6039 | 6.0060 |
| (0, 0, 0) | 3.4265 | 3.6644 | 3.8350 | 5.4346 | 5.6739 | 5.8781 |
| (0, 0, 0.25) | 3.4255 | 3.6645 | 3.8350 | 5.4439 | 5.6361 | 5.9379 |
| (0, 0.5, 0.25) | 2.6230 | 2.6845 | 2.7906 | 5.1447 | 5.3878 | 5.4561 |
| (0.05, 0.5, 0.5) | 2.6155 | 2.6791 | 2.7886 | 5.1491 | 5.4325 | 5.4864 |
| (0.05, 0.5, 0.25) | 2.6155 | 2.6791 | 2.7886 | 5.1632 | 5.3976 | 5.4768 |
| (0, 0.5, 0) | 2.6230 | 2.6845 | 2.7906 | 5.1649 | 5.3414 | 5.4603 |
| (0, 0.45, 0.5) | 2.6569 | 2.6620 | 2.8343 | 5.1693 | 5.4270 | 5.4818 |
| (0, 0.45, 0.25) | 2.6567 | 2.6621 | 2.8343 | 5.1802 | 5.3823 | 5.5003 |
| (0, 0.05, 0.5) | 3.3739 | 3.6102 | 3.7790 | 5.4908 | 5.6424 | 6.0446 |
| (0, 0.05, 0) | 3.3755 | 3.6101 | 3.7789 | 5.4689 | 5.7136 | 5.9198 |
| (0, 0.05, 0.25) | 3.3747 | 3.6101 | 3.7789 | 5.4786 | 5.6753 | 5.9787 |
| (0.05, 0.45, 0.5) | 2.6619 | 2.7015 | 2.8092 | 5.1951 | 5.4466 | 5.4712 |
| (0.1, 0.5, 0.5) | 2.5952 | 2.6694 | 2.7788 | 5.2053 | 5.4482 | 5.5405 |
| (0.05, 0.45, 0.25) | 2.6619 | 2.7016 | 2.8091 | 5.2084 | 5.3911 | 5.4959 |
| (0.05, −0.05, 0.25) | 3.3483 | 3.5509 | 3.7530 | 5.5176 | 5.6956 | 6.0184 |
| (0.05, −0.05, 0.5) | 3.3474 | 3.5510 | 3.7530 | 5.5329 | 5.6605 | 6.0859 |
| (0.05, −0.05, 0) | 3.3493 | 3.5509 | 3.7529 | 5.5061 | 5.7338 | 5.9610 |
| (0.1, 0.5, 0) | 2.5954 | 2.6694 | 2.7789 | 5.2275 | 5.4056 | 5.5188 |
| (0, 0.4, 0) | 2.6316 | 2.7431 | 2.9206 | 5.2840 | 5.4032 | 5.6055 |
| (0, 0.4, 0.5) | 2.6315 | 2.7431 | 2.9206 | 5.2840 | 5.4465 | 5.5365 |
| (0.1, −0.4, 0) | 2.5672 | 2.7202 | 2.9086 | 5.3077 | 5.5389 | 5.6447 |
| (0.1, −0.4, 0.5) | 2.5671 | 2.7202 | 2.9087 | 5.3117 | 5.5558 | 5.5986 |
| (0, 0.1, 0.5) | 3.2562 | 3.4813 | 3.6448 | 5.5808 | 5.7404 | 6.1282 |
| (0, 0.1, 0) | 3.2546 | 3.4816 | 3.6446 | 5.5605 | 5.8044 | 6.0195 |
| (0.4, 0.4, 0.5) | 3.0923 | 3.1257 | 3.4781 | 5.3391 | 5.5740 | 5.7572 |
| (0.4, 0.4, 0) | 3.0912 | 3.1265 | 3.4781 | 5.3445 | 5.5554 | 5.7515 |
| (0.4, −0.4, 0.5) | 2.9917 | 3.0392 | 3.4274 | 5.3720 | 5.6361 | 5.7772 |
| (0.4, −0.4, 0) | 2.9916 | 3.0395 | 3.4274 | 5.3731 | 5.6312 | 5.7714 |
| (0.1, 0.4, 0.5) | 2.6946 | 2.7139 | 2.8854 | 5.3806 | 5.4907 | 5.5675 |
| (0.2, 0.5, 0.5) | 2.5934 | 2.7236 | 2.7384 | 5.3810 | 5.5408 | 5.5769 |
| (0.2, 0.5, 0) | 2.5933 | 2.7236 | 2.7384 | 5.3813 | 5.5537 | 5.5662 |
| (0.1, 0.4, 0) | 2.6938 | 2.7148 | 2.8853 | 5.3917 | 5.4419 | 5.6101 |
| (0.1, −0.1, 0.5) | 3.1728 | 3.3249 | 3.5672 | 5.7020 | 5.7899 | 6.2283 |
| (0.1, −0.1, 0) | 3.1743 | 3.3249 | 3.5671 | 5.6721 | 5.8508 | 6.1298 |
| (0.4, 0.5, 0) | 2.9929 | 3.2736 | 3.3346 | 5.4093 | 5.4554 | 5.6568 |
| (0.4, 0.5, 0.5) | 2.9933 | 3.2736 | 3.3346 | 5.4110 | 5.4503 | 5.6709 |
| (0.2, −0.4, 0) | 2.5709 | 2.8635 | 2.8903 | 5.4211 | 5.6472 | 5.7382 |
| (0.2, −0.4, 0.5) | 2.5722 | 2.8637 | 2.8900 | 5.4229 | 5.6484 | 5.7206 |
| (0.3, 0.5, 0) | 2.7248 | 2.8846 | 2.9920 | 5.4559 | 5.4864 | 5.6465 |
| (0.3, 0.5, 0.5) | 2.7248 | 2.8844 | 2.9921 | 5.4569 | 5.4856 | 5.6508 |
| (0.5, 0.5, 0) | 3.1474 | 3.4567 | 3.5036 | 5.6280 | 5.6542 | 5.6645 |
| (0.5, 0.5, 0.5) | 3.1474 | 3.4567 | 3.5036 | 5.6401 | 5.6612 | 5.6741 |
| (0.3, 0.4, 0) | 2.9128 | 2.9602 | 3.2908 | 5.4701 | 5.6292 | 5.7155 |
| (0.3, 0.4, 0.5) | 2.9150 | 2.9586 | 3.2908 | 5.4702 | 5.6295 | 5.7150 |
| (0.3, −0.4, 0) | 2.8524 | 2.9064 | 3.2293 | 5.4708 | 5.6378 | 5.6899 |
| (0.3, −0.4, 0.5) | 2.8525 | 2.9065 | 3.2292 | 5.4708 | 5.6391 | 5.6898 |
| (0.2, 0.4, 0.5) | 2.6485 | 2.7200 | 2.9932 | 5.5060 | 5.5915 | 5.7143 |
| (0.2, 0.4, 0) | 2.6461 | 2.7214 | 2.9932 | 5.5082 | 5.5907 | 5.7113 |
| (0.1, 0.1, 0.5) | 3.0849 | 3.3463 | 3.4379 | 5.6466 | 5.8909 | 6.1682 |
| (0.1, 0.1, 0) | 3.0841 | 3.3462 | 3.4378 | 5.6395 | 5.9241 | 6.1132 |
| (0.3, −0.3, 0.5) | 2.9087 | 3.0645 | 3.3116 | 5.5654 | 5.7906 | 6.0619 |
| (0.3, −0.3, 0) | 2.9087 | 3.0644 | 3.3116 | 5.5657 | 5.7907 | 6.0606 |
| (0.3, 0.3, 0) | 2.9470 | 3.0290 | 3.3866 | 5.5810 | 5.7190 | 5.9897 |
| (0.3, 0.3, 0.5) | 2.9476 | 3.0288 | 3.3866 | 5.5832 | 5.7156 | 5.9897 |
| (0, 0.3, 0.5) | 2.7701 | 2.9559 | 3.1354 | 5.5832 | 5.7466 | 5.8360 |
| (0, 0.2, 0.5) | 3.0007 | 3.2030 | 3.3661 | 5.7663 | 5.9340 | 6.1112 |
| (0, 0.2, 0) | 2.9981 | 3.2040 | 3.3659 | 5.7667 | 5.9311 | 6.1086 |
| (0, 0.3, 0) | 2.7697 | 2.9560 | 3.1354 | 5.6036 | 5.7526 | 5.7659 |
| (0.1, −0.3, 0.5) | 2.7510 | 2.9535 | 3.1063 | 5.6171 | 5.8219 | 5.9242 |
| (0.1, −0.3, 0) | 2.7510 | 2.9535 | 3.1063 | 5.6247 | 5.8218 | 5.8965 |
| (0.1, −0.2, 0) | 2.9633 | 3.1452 | 3.3382 | 5.8292 | 5.9534 | 6.1813 |
| (0.1, −0.2, 0.5) | 2.9631 | 3.1450 | 3.3382 | 5.8283 | 5.9555 | 6.1813 |
| (0.2, −0.3, 0) | 2.7315 | 3.0755 | 3.1255 | 5.6442 | 5.9366 | 6.0357 |
| (0.2, −0.3, 0.5) | 2.7327 | 3.0756 | 3.1255 | 5.6442 | 5.9441 | 6.0196 |
| (0.1, 0.3, 0.5) | 2.7620 | 2.8994 | 3.0924 | 5.6511 | 5.8166 | 5.8462 |
| (0.1, 0.3, 0) | 2.7621 | 2.8994 | 3.0924 | 5.6735 | 5.7771 | 5.8344 |
| (0.2, 0.2, 0) | 2.8851 | 2.9718 | 3.2681 | 5.8888 | 5.9817 | 6.0074 |
| (0.2, 0.2, 0.5) | 2.8887 | 2.9718 | 3.2679 | 5.8892 | 5.9814 | 6.0066 |
| (0.2, 0.3, 0) | 2.8257 | 2.8730 | 3.2192 | 5.7085 | 5.8099 | 5.9296 |
| (0.1, 0.2, 0.5) | 2.9243 | 3.1120 | 3.2548 | 5.7986 | 6.0005 | 6.1315 |
| (0.1, 0.2, 0) | 2.9260 | 3.1119 | 3.2547 | 5.8000 | 5.9942 | 6.1382 |
| (0.2, 0.3, 0.5) | 2.8260 | 2.8727 | 3.2193 | 5.7208 | 5.7822 | 5.9515 |
| (0.2, −0.2, 0) | 2.8651 | 3.1586 | 3.2406 | 5.8230 | 6.0384 | 6.2143 |
| (0.2, −0.2, 0.5) | 2.8652 | 3.1584 | 3.2406 | 5.8229 | 6.0373 | 6.2208 |

BoltzTraP2 returned 3.8351 eV for the valence band's top and 5.1298 eV for the conduction band's bottom. Their difference is a gap of 1.295 eV, against 1.273 eV in the run that relaxed the cell, which had rVV10 and other settings. A semilocal gap is too narrow, and a hybrid functional widens it by mixing in exact exchange. In separate runs in our DFT code, the dielectric-dependent hybrid of r²SCAN made this state's gap 0.968 eV wider than r²SCAN did, so for transport the two sides were moved that much further apart. That matters only for carriers that heat excites across it, and leaves the masses as they are.

A series can swing between its points, so 40 further k-points beside the edges were calculated and kept out of the fit:

| k | V1 calculated | V1 fitted | C1 calculated | C1 fitted |
| --- | --- | --- | --- | --- |
| (0.007, −0.003, 0.021) | 3.8338 | 3.8339 | 5.4356 | 5.4356 |
| (0.005, 0.016, −0.056) | 3.8275 | 3.8275 | 5.4388 | 5.4389 |
| (−0.019, 0.01, 0.141) | 3.8264 | 3.8264 | 5.4448 | 5.4451 |
| (−0.035, 0.041, −0.113) | 3.7855 | 3.7855 | 5.4800 | 5.4802 |
| (0.007, −0.003, −0.479) | 3.8339 | 3.8340 | 5.4563 | 5.4563 |
| (0.005, 0.016, 0.444) | 3.8276 | 3.8276 | 5.4583 | 5.4582 |
| (−0.019, 0.01, −0.359) | 3.8265 | 3.8265 | 5.4581 | 5.4587 |
| (−0.035, 0.041, 0.387) | 3.7855 | 3.7855 | 5.4984 | 5.4995 |
| (0.007, 0.097, 0.021) | 3.6464 | 3.6460 | 5.5532 | 5.5524 |
| (0.005, 0.116, −0.056) | 3.5921 | 3.5916 | 5.5964 | 5.5988 |
| (−0.019, 0.11, 0.141) | 3.6256 | 3.6267 | 5.5938 | 5.5978 |
| (−0.035, 0.141, −0.113) | 3.5337 | 3.5369 | 5.6789 | 5.6898 |
| (0.007, 0.097, −0.479) | 3.6466 | 3.6462 | 5.5727 | 5.5720 |
| (0.005, 0.116, 0.444) | 3.5923 | 3.5917 | 5.6123 | 5.6140 |
| (−0.019, 0.11, −0.359) | 3.6257 | 3.6268 | 5.6074 | 5.6094 |
| (−0.035, 0.141, 0.387) | 3.5338 | 3.5370 | 5.6911 | 5.6973 |
| (0.007, 0.397, 0.021) | 2.9246 | 2.9223 | 5.2953 | 5.2950 |
| (0.005, 0.416, −0.056) | 2.8895 | 2.8882 | 5.2515 | 5.2491 |
| (−0.019, 0.41, 0.141) | 2.9056 | 2.9110 | 5.2544 | 5.2561 |
| (−0.035, 0.441, −0.113) | 2.8559 | 2.8594 | 5.1998 | 5.1998 |
| (0.007, 0.497, 0.021) | 2.7904 | 2.7905 | 5.1653 | 5.1649 |
| (0.005, −0.484, −0.056) | 2.7971 | 2.7965 | 5.1660 | 5.1649 |
| (−0.019, −0.49, 0.141) | 2.7894 | 2.7901 | 5.1614 | 5.1602 |
| (−0.035, −0.459, −0.113) | 2.8050 | 2.8050 | 5.1969 | 5.1923 |
| (0.007, 0.497, −0.479) | 2.7904 | 2.7905 | 5.1299 | 5.1299 |
| (0.005, −0.484, 0.444) | 2.7970 | 2.7965 | 5.1340 | 5.1342 |
| (−0.019, −0.49, −0.359) | 2.7894 | 2.7901 | 5.1393 | 5.1395 |
| (−0.035, −0.459, 0.387) | 2.8050 | 2.8051 | 5.1725 | 5.1723 |
| (0.107, 0.497, 0.021) | 2.7740 | 2.7746 | 5.2379 | 5.2382 |
| (0.105, −0.484, −0.056) | 2.7928 | 2.7828 | 5.2270 | 5.2274 |
| (0.081, −0.49, 0.141) | 2.7929 | 2.7905 | 5.1979 | 5.1971 |
| (0.065, −0.459, −0.113) | 2.8308 | 2.8284 | 5.1940 | 5.1931 |
| (0.107, 0.497, −0.479) | 2.7739 | 2.7745 | 5.2168 | 5.2176 |
| (0.105, −0.484, 0.444) | 2.7928 | 2.7827 | 5.2125 | 5.2104 |
| (0.081, −0.49, −0.359) | 2.7929 | 2.7904 | 5.1833 | 5.1830 |
| (0.065, −0.459, 0.387) | 2.8307 | 2.8284 | 5.1829 | 5.1824 |
| (0.107, −0.103, 0.021) | 3.5471 | 3.5472 | 5.6906 | 5.6920 |
| (0.105, −0.084, −0.056) | 3.5848 | 3.5851 | 5.6556 | 5.6568 |
| (0.081, −0.09, 0.141) | 3.6238 | 3.6238 | 5.6245 | 5.6248 |
| (0.065, −0.059, −0.113) | 3.7136 | 3.7136 | 5.5432 | 5.5430 |

Over all the bands, weighted by how near each level is to its edge, the root mean square miss is 1.2 meV. The series doesn't overshoot the calculated edges.

### Valleys and band edges

A valley is a minimum of a band's distance from the gap. Minima with a barrier of under 15 meV between them count as one valley, which is placed at a point of symmetry if it holds one, and its depth is that of its lowest point. These lie within 0.3 eV of their edge. Copies are those that symmetry makes, less any that are joined in that way, and more copies or bands hold more carriers at the same energy.

| Carriers | k | Depth (eV) | Copies | Bands |
| --- | --- | --- | --- | --- |
| holes | (0, 0, 0.5) | 0.000 | 1 | 1 |
| holes | (0, 0, 0.5) | 0.171 | 1 | 1 |
| electrons | (0, 0.5, 0.5) | 0.000 | 2 | 1 |
| electrons | (0, 0.5, 0) | 0.211 | 2 | 1 |
| electrons | (0.405, 0.393, 0.5) | 0.211 | 2 | 1 |
| electrons | (0.405, −0.405, 0.5) | 0.243 | 2 | 1 |
| electrons | (0.369, 0.488, 0.5) | 0.298 | 4 | 1 |

The highest valence band is 1.10 eV wide among the calculated points, and the lowest conduction band 0.76 eV.

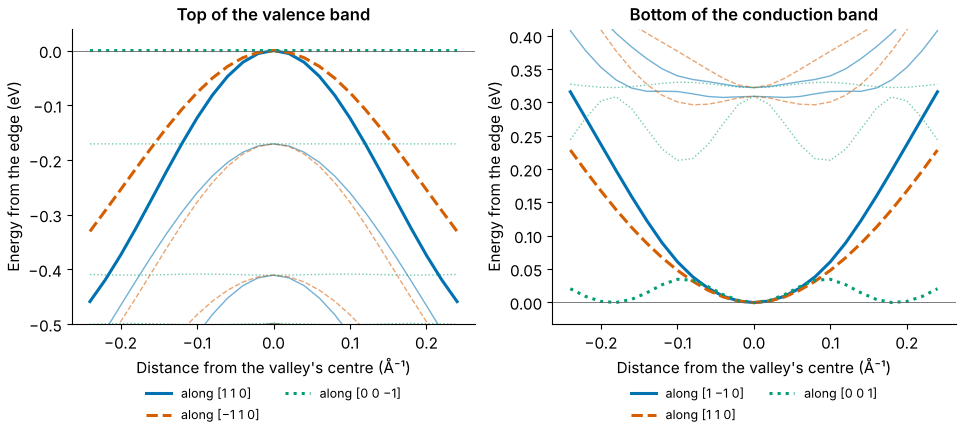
The interpolated bands of Au5I4Cl (S480) near each edge, in r²SCAN, along the three principal axes of that side's conductivity. Thick lines are the band at the edge, and thin ones any of the next three that come into view. The two panels have their own scales.

The band at the holes' edge, in eV from that edge, through k = (0, 0, 0.5):

| Distance (Å⁻¹) | Along [1 1 0] | Along [−1 1 0] | Along [0 0 −1] |
| --- | --- | --- | --- |
| −0.24 | −0.4588 | −0.3306 | −0.0001 |
| −0.22 | −0.4192 | −0.2928 | −0.0001 |
| −0.20 | −0.3743 | −0.2545 | 0.0000 |
| −0.18 | −0.3251 | −0.2160 | 0.0000 |
| −0.16 | −0.2734 | −0.1781 | 0.0000 |
| −0.14 | −0.2212 | −0.1417 | −0.0001 |
| −0.12 | −0.1706 | −0.1077 | −0.0001 |
| −0.10 | −0.1234 | −0.0770 | −0.0001 |
| −0.08 | −0.0817 | −0.0505 | −0.0001 |
| −0.06 | −0.0472 | −0.0290 | −0.0001 |
| −0.04 | −0.0214 | −0.0131 | −0.0001 |
| −0.02 | −0.0054 | −0.0033 | 0.0000 |
| 0.00 | 0.0000 | 0.0000 | 0.0000 |
| 0.02 | −0.0054 | −0.0033 | 0.0000 |
| 0.04 | −0.0214 | −0.0131 | −0.0001 |
| 0.06 | −0.0472 | −0.0290 | −0.0001 |
| 0.08 | −0.0817 | −0.0505 | −0.0001 |
| 0.10 | −0.1234 | −0.0770 | −0.0001 |
| 0.12 | −0.1706 | −0.1077 | −0.0001 |
| 0.14 | −0.2212 | −0.1417 | −0.0001 |
| 0.16 | −0.2734 | −0.1781 | 0.0000 |
| 0.18 | −0.3251 | −0.2160 | 0.0000 |
| 0.20 | −0.3743 | −0.2545 | 0.0000 |
| 0.22 | −0.4192 | −0.2928 | −0.0001 |
| 0.24 | −0.4588 | −0.3306 | −0.0001 |

Its rise is its mean move away from the gap at ±0.04 Å⁻¹, and a parabola has m/mₑ = 3.81 eV Å² × k² over that rise. These masses are the fitted series' at this one point, and the next section's average over all the warm carriers.

| Along | Rise (meV) | Mass (mₑ) |
| --- | --- | --- |
| [1 1 0] | 21.40 | 0.28 |
| [−1 1 0] | 13.10 | 0.47 |
| [0 0 −1] | 0.10 | flat |

The band at the electrons' edge, in eV from that edge, through k = (0, 0.5, 0.5):

| Distance (Å⁻¹) | Along [1 −1 0] | Along [1 1 0] | Along [0 0 1] |
| --- | --- | --- | --- |
| −0.24 | 0.3161 | 0.2286 | 0.0203 |
| −0.22 | 0.2767 | 0.1972 | 0.0087 |
| −0.20 | 0.2370 | 0.1672 | 0.0012 |
| −0.18 | 0.1975 | 0.1388 | −0.0004 |
| −0.16 | 0.1590 | 0.1125 | 0.0043 |
| −0.14 | 0.1226 | 0.0885 | 0.0142 |
| −0.12 | 0.0892 | 0.0669 | 0.0263 |
| −0.10 | 0.0608 | 0.0479 | 0.0344 |
| −0.08 | 0.0382 | 0.0315 | 0.0331 |
| −0.06 | 0.0211 | 0.0180 | 0.0234 |
| −0.04 | 0.0090 | 0.0079 | 0.0113 |
| −0.02 | 0.0018 | 0.0016 | 0.0026 |
| 0.00 | −0.0006 | −0.0006 | −0.0006 |
| 0.02 | 0.0018 | 0.0016 | 0.0026 |
| 0.04 | 0.0090 | 0.0079 | 0.0113 |
| 0.06 | 0.0211 | 0.0180 | 0.0234 |
| 0.08 | 0.0382 | 0.0315 | 0.0331 |
| 0.10 | 0.0608 | 0.0479 | 0.0344 |
| 0.12 | 0.0892 | 0.0669 | 0.0263 |
| 0.14 | 0.1226 | 0.0885 | 0.0142 |
| 0.16 | 0.1590 | 0.1125 | 0.0043 |
| 0.18 | 0.1975 | 0.1388 | −0.0004 |
| 0.20 | 0.2370 | 0.1672 | 0.0012 |
| 0.22 | 0.2767 | 0.1972 | 0.0087 |
| 0.24 | 0.3161 | 0.2286 | 0.0203 |

Its rises and masses are found in the same way.

| Along | Rise (meV) | Mass (mₑ) |
| --- | --- | --- |
| [1 −1 0] | 9.60 | 0.63 |
| [1 1 0] | 8.50 | 0.72 |
| [0 0 1] | 11.90 | 0.51 |

### Effective masses

The mass that counts for conduction averages over every valley and band that the carriers occupy. With one time τ between collisions, σ = ne²τ/m, so the calculated σ/τ and n give the tensor 1/m without any knowledge of τ.

For holes at 300 K, BoltzTraP2 returned these densities and conductivities, with σ/τ in 10¹⁶ S/(m s):

| Fermi level into the band (eV) | Holes per cm³ | xx | xy | xz | yy | yz | zz |
| --- | --- | --- | --- | --- | --- | --- | --- |
| −0.180 | 1.14×10¹⁶ | 0.1040 | 0.0000 | 0.0000 | 0.0627 | 0.0000 | 0.0000 |
| −0.160 | 2.47×10¹⁶ | 0.2252 | 0.0000 | 0.0000 | 0.1357 | 0.0000 | 0.0000 |
| −0.140 | 5.34×10¹⁶ | 0.4876 | 0.0000 | 0.0000 | 0.2939 | 0.0000 | 0.0000 |
| −0.120 | 1.15×10¹⁷ | 1.0542 | 0.0000 | 0.0000 | 0.6353 | 0.0000 | 0.0000 |
| −0.100 | 2.49×10¹⁷ | 2.2724 | 0.0000 | 0.0000 | 1.3693 | 0.0000 | 0.0000 |
| −0.080 | 5.33×10¹⁷ | 4.8667 | 0.0000 | 0.0000 | 2.9320 | 0.0000 | 0.0000 |
| −0.060 | 1.13×10¹⁸ | 10.2851 | 0.0000 | 0.0000 | 6.1946 | 0.0000 | 0.0000 |
| −0.040 | 2.33×10¹⁸ | 21.1719 | 0.0000 | 0.0000 | 12.7438 | 0.0000 | 0.0001 |
| −0.020 | 4.59×10¹⁸ | 41.5521 | 0.0000 | 0.0000 | 24.9852 | 0.0000 | 0.0001 |
| 0.000 | 8.43×10¹⁸ | 75.6649 | 0.0000 | 0.0000 | 45.4325 | 0.0000 | 0.0002 |
| +0.020 | 1.41×10¹⁹ | 125.1060 | 0.0000 | 0.0000 | 75.0116 | 0.0000 | 0.0003 |
| +0.040 | 2.16×10¹⁹ | 187.1590 | 0.0000 | 0.0000 | 112.1060 | 0.0000 | 0.0003 |
| +0.060 | 3.04×10¹⁹ | 256.9030 | 0.0000 | 0.0000 | 153.8200 | 0.0000 | 0.0004 |
| +0.080 | 4.03×10¹⁹ | 330.2480 | 0.0000 | 0.0000 | 197.7960 | 0.0000 | 0.0004 |
| +0.100 | 5.11×10¹⁹ | 404.9780 | 0.0000 | 0.0000 | 243.0130 | 0.0000 | 0.0005 |
| +0.120 | 6.29×10¹⁹ | 480.6360 | 0.0000 | 0.0000 | 290.0980 | 0.0000 | 0.0006 |

Between those rows, the 1.0×10¹⁷ holes per cm³ of a net doping of 10¹⁷ have this σ/τ, in the same unit:

```
    0.9135     0.0000     0.0000
    0.0000     0.5505     0.0000
    0.0000     0.0000     0.0000
```

Dividing by ne²/mₑ = 0.2818, also in that unit, gives 1/m in 1/mₑ:

```
    3.242     0.000     0.000
    0.000     1.954     0.000
    0.000     0.000     0.000
```

Its principal masses are 0.31 along [1 1 0], 0.51 along [−1 1 0] and over 30 along [0 0 1]. The conductivity mass of grains side by side is their harmonic mean, 0.577 mₑ. The Fermi level lies 0.124 eV from the edge, inside the gap, where one parabolic band of free electrons would hold 2.09×10¹⁷ per cm³. The density-of-states mass is therefore (1.00×10¹⁷/2.09×10¹⁷)^(2/3) = 0.612 mₑ.

With four different tenths of the k-points left out of the fit, though never the two at the edges, the conductivity mass is 0.5775, 0.5775, 0.5775 and 0.5778. Its largest change, 3.9×10⁻⁴ mₑ, is taken as the error from the sampling.

For electrons at 300 K, BoltzTraP2 returned these densities and conductivities, with σ/τ in 10¹⁶ S/(m s):

| Fermi level into the band (eV) | Electrons per cm³ | xx | xy | xz | yy | yz | zz |
| --- | --- | --- | --- | --- | --- | --- | --- |
| −0.203 | 1.25×10¹⁶ | 0.0368 | 0.0000 | 0.0000 | 0.0546 | 0.0000 | 0.0171 |
| −0.183 | 2.70×10¹⁶ | 0.0798 | 0.0000 | 0.0000 | 0.1184 | 0.0000 | 0.0371 |
| −0.163 | 5.85×10¹⁶ | 0.1729 | 0.0000 | 0.0000 | 0.2565 | 0.0000 | 0.0805 |
| −0.143 | 1.27×10¹⁷ | 0.3744 | 0.0000 | 0.0000 | 0.5556 | 0.0000 | 0.1741 |
| −0.123 | 2.74×10¹⁷ | 0.8101 | 0.0000 | 0.0000 | 1.2024 | 0.0000 | 0.3761 |
| −0.103 | 5.92×10¹⁷ | 1.7494 | 0.0000 | 0.0000 | 2.5974 | 0.0000 | 0.8092 |
| −0.083 | 1.27×10¹⁸ | 3.7615 | 0.0000 | 0.0000 | 5.5887 | 0.0000 | 1.7262 |
| −0.063 | 2.72×10¹⁸ | 8.0152 | 0.0000 | 0.0000 | 11.9256 | 0.0000 | 3.6171 |
| −0.043 | 5.71×10¹⁸ | 16.7715 | 0.0000 | 0.0000 | 25.0253 | 0.0000 | 7.3099 |
| −0.023 | 1.16×10¹⁹ | 33.9182 | 0.0000 | 0.0000 | 50.8835 | 0.0000 | 13.7980 |
| −0.003 | 2.24×10¹⁹ | 64.8169 | 0.0000 | 0.0000 | 98.1133 | 0.0000 | 23.2255 |
| +0.017 | 4.01×10¹⁹ | 114.3710 | 0.0000 | 0.0000 | 175.3230 | 0.0000 | 33.2614 |
| +0.037 | 6.56×10¹⁹ | 183.8970 | 0.0000 | 0.0000 | 286.0230 | 0.0000 | 39.6649 |
| +0.057 | 9.81×10¹⁹ | 269.9720 | 0.0000 | 0.0000 | 425.5610 | 0.0000 | 40.2311 |

Between those rows, the 1.0×10¹⁷ electrons per cm³ of a net doping of 10¹⁷ have this σ/τ, in the same unit:

```
    0.2955     0.0000     0.0000
    0.0000     0.4385     0.0000
    0.0000     0.0000     0.1374
```

Dividing by ne²/mₑ = 0.2818, also in that unit, gives 1/m in 1/mₑ:

```
    1.048     0.000     0.000
    0.000     1.556     0.000
    0.000     0.000     0.488
```

Its principal masses are 0.64 along [−1 1 0], 0.95 along [1 1 0] and 2.1 along [0 0 1]. The conductivity mass of grains side by side is their harmonic mean, 0.970 mₑ. The Fermi level lies 0.149 eV from the edge, inside the gap, where one parabolic band of free electrons would hold 7.93×10¹⁶ per cm³. The density-of-states mass is therefore (1.00×10¹⁷/7.93×10¹⁶)^(2/3) = 1.17 mₑ.

With four different tenths of the k-points left out of the fit, though never the two at the edges, the conductivity mass is 0.9797, 0.9754, 0.9825 and 0.9699. Its largest change, 0.012 mₑ, is taken as the error from the sampling. BoltzTraP2's four fits and sums, for both carriers, took 8 s on 4 CPUs (AMD EPYC).

Hotter carriers reach further from the edge, where a band is no longer a parabola and other valleys begin:

| Carriers | T (K) | Lightest | Middle | Heaviest | Conductivity mass | Density-of-states mass |
| --- | --- | --- | --- | --- | --- | --- |
| holes | 300 | 0.308 | 0.512 | over 30 | 0.577 | 0.612 |
| holes | 600 | 0.349 | 0.567 | over 30 | 0.648 | 0.520 |
| holes | 900 | 0.414 | 0.619 | over 30 | 0.744 | 0.517 |
| electrons | 300 | 0.643 | 0.954 | 2.05 | 0.970 | 1.17 |
| electrons | 600 | 0.695 | 1.04 | 4.96 | 1.15 | 1.15 |
| electrons | 900 | 0.825 | 1.14 | 7.53 | 1.35 | 1.23 |

### The undoped crystal

A band holds carriers as N = 2(m kT/2πħ²)^(3/2) levels at its edge would, with m the density-of-states mass above. Heat then excites nᵢ = √(N_c N_v) exp(−E_g/2kT) of each kind. The gap is 1.295 + 0.968 = 2.263 eV, with the correction from the dielectric-dependent hybrid of r²SCAN, and is kept at its value for atoms at rest. Hybrids differ in how much exact exchange they mix in, and so in the gap. In the calculation of this polymorph's optics, HSE06 widens it by 1.916 − 1.274 = 0.642 eV. That would multiply nᵢ at 300 K by exp((0.968 − 0.642) eV/2kT), which is about 550, and shows how uncertain nᵢ is.

| T (K) | N_c (per cm³) | N_v (per cm³) | E_g/2kT | nᵢ (per cm³) | Fermi level above the valence top (eV) |
| --- | --- | --- | --- | --- | --- |
| 300 | 3.16×10¹⁹ | 1.20×10¹⁹ | 43.76 | 1.92 | 1.119 |
| 600 | 8.80×10¹⁹ | 2.66×10¹⁹ | 21.88 | 1.52×10¹⁰ | 1.100 |
| 900 | 1.78×10²⁰ | 4.85×10¹⁹ | 14.59 | 4.29×10¹³ | 1.081 |

### The Hall effect

With one kind of carrier alone, a Hall measurement gives n/r in place of the carriers' density n. With one time between collisions, the factor r is 1 for a single parabolic band, and departs from it where bands are warped or where light and heavy carriers conduct together. The sums were taken on a mesh of 125×125×15. For each carrier, S is the sum of v²(−∂f/∂E) along an axis, in 1/mₑ, and A is that of the slopes times the band's curvature in the plane of two axes, in 1/mₑ². For a field along axis 3, r₃ = A₁₂/(S₁S₂), and likewise for the others. None is given where the carriers would have to move along an axis with a mass over 3, since they would hop. A time that changes with energy would raise r. The fit and these sums took 7 s on 16 CPUs (AMD EPYC).

For holes, axes 1, 2 and 3 lie along [−1 −1 0], [−1 1 0] and [0 0 1].

| T (K) | Per cm³ | S₁ | S₂ | S₃ | A₂₃ | A₁₃ | A₁₂ | r₃ |
| --- | --- | --- | --- | --- | --- | --- | --- | --- |
| 300 | 10¹⁷ | 3.239 | 1.950 | 1.168×10⁻⁵ | 2.411×10⁻⁵ | 3.782×10⁻⁵ | 6.342 | 1.00 |
| 300 | 10¹⁹ | 3.169 | 1.904 | 7.880×10⁻⁶ | 1.491×10⁻⁵ | 2.418×10⁻⁵ | 6.060 | 1.00 |
| 300 | 10²⁰ | 2.436 | 1.545 | 3.080×10⁻⁶ | 4.386×10⁻⁶ | 5.229×10⁻⁶ | 3.750 | 1.00 |
| 600 | 10¹⁷ | 2.863 | 1.762 | 6.427×10⁻⁶ | 1.150×10⁻⁵ | 1.807×10⁻⁵ | 5.117 | 1.01 |
| 600 | 10¹⁹ | 2.799 | 1.731 | 5.699×10⁻⁶ | 9.751×10⁻⁶ | 1.529×10⁻⁵ | 4.911 | 1.01 |
| 600 | 10²⁰ | 2.246 | 1.533 | 5.460×10⁻⁶ | 9.408×10⁻⁶ | 1.283×10⁻⁵ | 3.424 | 0.99 |
| 900 | 10¹⁷ | 2.416 | 1.616 | 9.196×10⁻⁶ | 1.557×10⁻⁵ | 2.282×10⁻⁵ | 3.961 | 1.02 |
| 900 | 10¹⁹ | 2.365 | 1.598 | 9.345×10⁻⁶ | 1.572×10⁻⁵ | 2.290×10⁻⁵ | 3.825 | 1.01 |
| 900 | 10²⁰ | 1.981 | 1.485 | 1.270×10⁻⁵ | 2.139×10⁻⁵ | 3.028×10⁻⁵ | 2.880 | 0.98 |

For electrons, axes 1, 2 and 3 lie along [1 −1 0], [−1 −1 0] and [0 0 1].

| T (K) | Per cm³ | S₁ | S₂ | S₃ | A₂₃ | A₁₃ | A₁₂ | r₁ | r₂ | r₃ |
| --- | --- | --- | --- | --- | --- | --- | --- | --- | --- | --- |
| 300 | 10¹⁷ | 1.556 | 1.049 | 0.4876 | 0.6397 | 0.8290 | 1.441 | 1.25 | 1.09 | 0.88 |
| 300 | 10¹⁹ | 1.555 | 1.038 | 0.4302 | 0.5675 | 0.7395 | 1.424 | 1.27 | 1.11 | 0.88 |
| 300 | 10²⁰ | 1.539 | 0.9756 | 0.1424 | 0.2020 | 0.2733 | 1.310 | 1.45 | 1.25 | 0.87 |
| 600 | 10¹⁷ | 1.438 | 0.9605 | 0.2017 | 0.2661 | 0.3334 | 1.185 | 1.37 | 1.15 | 0.86 |
| 600 | 10¹⁹ | 1.433 | 0.9570 | 0.1906 | 0.2517 | 0.3141 | 1.174 | 1.38 | 1.15 | 0.86 |
| 600 | 10²⁰ | 1.382 | 0.9302 | 0.1264 | 0.1649 | 0.1935 | 1.081 | 1.40 | 1.11 | 0.84 |
| 900 | 10¹⁷ | 1.213 | 0.8804 | 0.1329 | 0.1685 | 0.1864 | 0.8794 | 1.44 | 1.16 | 0.82 |
| 900 | 10¹⁹ | 1.207 | 0.8783 | 0.1302 | 0.1648 | 0.1810 | 0.8715 | 1.44 | 1.15 | 0.82 |
| 900 | 10²⁰ | 1.158 | 0.8608 | 0.1130 | 0.1404 | 0.1440 | 0.8026 | 1.44 | 1.10 | 0.81 |

### Limits

A mass's error bar is its largest change when a tenth of the k-points is left out of the fit. That covers the sampling alone, and not the functional or the model. Along [0 0 1] the holes' mass is over 3, so their motion that way would be by hopping, and band transport's values along it aren't to be believed. Spin–orbit coupling is left out of S480, though heavy elements make up much of a band edge in the run that relaxed the cell, so that side's mass is uncertain. No Boltzmann mobility is given. It would need the static permittivity and the elastic constants of this cell from DFT. Whether the crystal can be doped is a question for its defects.

## Thermoelectric transport in Au5I4Cl (S480)

The bands are VASP's, in r²SCAN, with a Hubbard U where the polymorph has one.

The values are those of state S480, which stands for the polymorph. The bands, and any rates of scattering, are those of the calculation of the carriers.

### From the bands alone

The Seebeck coefficient S is the mean entropy that a carrier takes with it, over its charge. It depends on how the time between collisions changes with energy, and not on its size, so with few carriers, all of one kind, the bands nearly settle it. Rigid bands are filled to each doping. Two simple models show how much it hangs on the scattering: one time for all carriers, and a rate in proportion to the density of states, as sound waves give. σ/τ is the conductivity for each second of that one time. A mean S is tr(σS)/tr σ, in which each direction counts by its conductivity, so off-diagonal terms can put it outside the three entries shown. The second model's rate can turn the sign of S, which is that model's doing and no prediction. Where heat excites about as many carriers as the doping gives, electrons and holes cancel in S, which then hangs on the gap and on the ratio of their times.

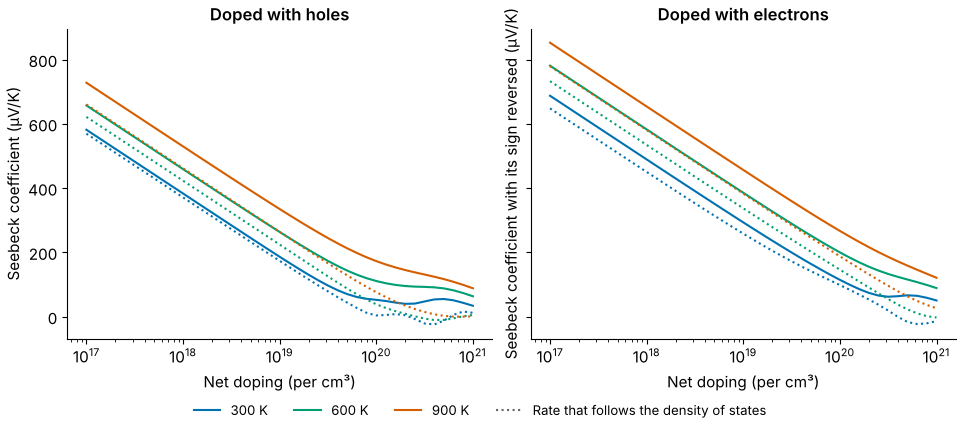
The Seebeck coefficient of Au5I4Cl (S480) from its bands alone, for grains side by side. Solid lines give every carrier the same time between collisions, and dotted ones a rate of scattering in proportion to the density of states.

With holes, BoltzTraP2's sums give the following, with S in μV/K:

| T (K) | Net doping per cm³ | Fermi level into the band (eV) | S xx | S yy | S zz | Mean S | Mean S in the second model | σ/τ (S/(m s)) |
| --- | --- | --- | --- | --- | --- | --- | --- | --- |
| 300 | 10¹⁷ | −0.124 | +582 | +581 | +501 | +582 | +569 | 4.88×10¹⁵ |
| 300 | 3×10¹⁷ | −0.095 | +487 | +486 | +407 | +487 | +475 | 1.46×10¹⁶ |
| 300 | 10¹⁸ | −0.063 | +384 | +383 | +303 | +383 | +371 | 4.87×10¹⁶ |
| 300 | 3×10¹⁸ | −0.033 | +289 | +288 | +210 | +289 | +277 | 1.45×10¹⁷ |
| 300 | 10¹⁹ | +0.006 | +186 | +186 | +114 | +186 | +174 | 4.77×10¹⁷ |
| 300 | 3×10¹⁹ | +0.059 | +100 | +101 | +55 | +100 | +83 | 1.35×10¹⁸ |
| 300 | 10²⁰ | +0.170 | +48 | +59 | +60 | +52 | +4 | 3.74×10¹⁸ |
| 300 | 3×10²⁰ | +0.316 | +34 | +60 | +241 | +45 | −19 | 8.74×10¹⁸ |
| 300 | 10²¹ | +0.475 | +34 | +34 | +53 | +34 | +12 | 2.53×10¹⁹ |
| 600 | 10¹⁷ | −0.289 | +654 | +663 | +655 | +657 | +622 | 4.35×10¹⁵ |
| 600 | 3×10¹⁷ | −0.232 | +559 | +568 | +561 | +563 | +527 | 1.30×10¹⁶ |
| 600 | 10¹⁸ | −0.169 | +455 | +465 | +459 | +459 | +423 | 4.34×10¹⁶ |
| 600 | 3×10¹⁸ | −0.110 | +361 | +371 | +370 | +365 | +328 | 1.30×10¹⁷ |
| 600 | 10¹⁹ | −0.042 | +259 | +270 | +286 | +264 | +224 | 4.26×10¹⁷ |
| 600 | 3×10¹⁹ | +0.033 | +172 | +186 | +252 | +177 | +130 | 1.22×10¹⁸ |
| 600 | 10²⁰ | +0.148 | +100 | +126 | +312 | +111 | +39 | 3.55×10¹⁸ |
| 600 | 3×10²⁰ | +0.290 | +78 | +110 | +278 | +93 | −5 | 8.71×10¹⁸ |
| 600 | 10²¹ | +0.464 | +62 | +64 | +127 | +63 | +5 | 2.37×10¹⁹ |
| 900 | 10¹⁷ | −0.480 | +717 | +744 | +939 | +728 | +660 | 3.79×10¹⁵ |
| 900 | 3×10¹⁷ | −0.394 | +623 | +649 | +852 | +633 | +566 | 1.14×10¹⁶ |
| 900 | 10¹⁸ | −0.300 | +519 | +546 | +750 | +530 | +462 | 3.78×10¹⁶ |
| 900 | 3×10¹⁸ | −0.214 | +425 | +452 | +659 | +436 | +367 | 1.13×10¹⁷ |
| 900 | 10¹⁹ | −0.116 | +324 | +352 | +566 | +335 | +264 | 3.72×10¹⁷ |
| 900 | 3×10¹⁹ | −0.020 | +236 | +266 | +495 | +248 | +170 | 1.08×10¹⁸ |
| 900 | 10²⁰ | +0.108 | +158 | +193 | +425 | +173 | +76 | 3.26×10¹⁸ |
| 900 | 3×10²⁰ | +0.253 | +118 | +149 | +322 | +133 | +16 | 8.28×10¹⁸ |
| 900 | 10²¹ | +0.442 | +86 | +90 | +201 | +88 | +1 | 2.20×10¹⁹ |

With four different tenths of the k-points left out of the fit, the mean S at 300 K and 10¹⁹ holes per cm³ is +186.4, +186.4, +186.4 and +186.3.

With electrons, BoltzTraP2's sums give the following, with S in μV/K:

| T (K) | Net doping per cm³ | Fermi level into the band (eV) | S xx | S yy | S zz | Mean S | Mean S in the second model | σ/τ (S/(m s)) |
| --- | --- | --- | --- | --- | --- | --- | --- | --- |
| 300 | 10¹⁷ | −0.149 | −699 | −707 | −600 | −687 | −648 | 2.90×10¹⁵ |
| 300 | 3×10¹⁷ | −0.120 | −604 | −613 | −505 | −593 | −554 | 8.71×10¹⁵ |
| 300 | 10¹⁸ | −0.089 | −501 | −509 | −401 | −489 | −450 | 2.90×10¹⁶ |
| 300 | 3×10¹⁸ | −0.060 | −406 | −415 | −306 | −395 | −357 | 8.65×10¹⁶ |
| 300 | 10¹⁹ | −0.027 | −304 | −312 | −201 | −293 | −258 | 2.84×10¹⁷ |
| 300 | 3×10¹⁹ | +0.007 | −213 | −219 | −103 | −204 | −176 | 8.19×10¹⁷ |
| 300 | 10²⁰ | +0.058 | −120 | −122 | 0 | −115 | −98 | 2.50×10¹⁸ |
| 300 | 3×10²⁰ | +0.149 | −67 | −54 | −199 | −62 | −23 | 6.66×10¹⁸ |
| 300 | 10²¹ | +0.275 | −64 | −46 | −10 | −50 | +14 | 1.94×10¹⁹ |
| 600 | 10¹⁷ | −0.351 | −793 | −783 | −708 | −781 | −733 | 2.44×10¹⁵ |
| 600 | 3×10¹⁷ | −0.294 | −699 | −689 | −613 | −686 | −638 | 7.33×10¹⁵ |
| 600 | 10¹⁸ | −0.231 | −595 | −585 | −509 | −583 | −534 | 2.44×10¹⁶ |
| 600 | 3×10¹⁸ | −0.174 | −501 | −490 | −416 | −488 | −440 | 7.31×10¹⁶ |
| 600 | 10¹⁹ | −0.110 | −398 | −387 | −314 | −386 | −337 | 2.42×10¹⁷ |
| 600 | 3×10¹⁹ | −0.049 | −306 | −294 | −228 | −294 | −245 | 7.17×10¹⁷ |
| 600 | 10²⁰ | +0.028 | −212 | −195 | −165 | −200 | −146 | 2.29×10¹⁸ |
| 600 | 3×10²⁰ | +0.122 | −148 | −122 | −176 | −135 | −59 | 6.30×10¹⁸ |
| 600 | 10²¹ | +0.254 | −103 | −80 | −55 | −89 | +3 | 1.73×10¹⁹ |
| 900 | 10¹⁷ | −0.580 | −869 | −845 | −812 | −852 | −779 | 2.09×10¹⁵ |
| 900 | 3×10¹⁷ | −0.495 | −774 | −750 | −717 | −758 | −685 | 6.27×10¹⁵ |
| 900 | 10¹⁸ | −0.402 | −671 | −647 | −614 | −654 | −581 | 2.09×10¹⁶ |
| 900 | 3×10¹⁸ | −0.316 | −576 | −552 | −520 | −560 | −486 | 6.26×10¹⁶ |
| 900 | 10¹⁹ | −0.222 | −473 | −449 | −418 | −457 | −383 | 2.08×10¹⁷ |
| 900 | 3×10¹⁹ | −0.134 | −380 | −355 | −329 | −364 | −289 | 6.19×10¹⁷ |
| 900 | 10²⁰ | −0.031 | −283 | −257 | −245 | −267 | −188 | 2.00×10¹⁸ |
| 900 | 3×10²⁰ | +0.077 | −205 | −177 | −184 | −189 | −100 | 5.59×10¹⁸ |
| 900 | 10²¹ | +0.223 | −134 | −112 | −87 | −121 | −26 | 1.56×10¹⁹ |

With four different tenths of the k-points left out of the fit, the mean S at 300 K and 10¹⁹ electrons per cm³ is −295.0, −293.7, −292.2 and −293.5.

### Limits

The error bar on a Seebeck coefficient from the bands alone is its largest change when a tenth of the k-points is left out of the fit. That covers the sampling alone, and not the functional or the model. Along [0 0 1] the holes' mass is over 3, so their motion that way would be by hopping, and band transport's values along it aren't to be believed. Spin–orbit coupling is left out of S480, though heavy elements make up much of a band edge in the run that relaxed the cell, so that side's mass is uncertain. No power factor is given. It would need the static permittivity and the elastic constants of this cell from DFT. The bands are taken as rigid, and as they are at 0 K. Whether the crystal can be doped so far, or survives these temperatures, isn't decided here.
